# Simulated properties of CsAlSnAs2, polymorph S306

The nominal charges in CsAlSnAs2 are Cs +1, Al +3, Sn +2 and As -3. A structure search gave the polymorphs and their orderings their names. “The learned potential” is the interatomic potential of that search. Our DFT code, like VASP, is a plane-wave DFT code. These logs supplement a report on the compound, whose other calculations supply the inputs that aren't derived here.

S306, an ordered state, as relaxed in r²SCAN+rVV10 with no U, in fractional coordinates:
C2/m; a 15.127, b 4.024, c 10.012, α 90.0, β 93.2, γ 90.0
Cs 4i 0.957 0.000 0.777
Al 4i 0.771 0.000 0.105
Sn 4i 0.652 0.000 0.597
As 4i 0.734 0.000 0.342
As 4i 0.639 0.000 0.942
Cs has 6 As at 3.67–3.81 Å; Al has 4 As at 2.47–2.50 Å; Sn has 3 As at 2.69–2.90 Å.
By those neighbours, the Cs polyhedra share edges and faces with one another and form chains; the Al polyhedra share corners and edges with one another and form chains; the Sn polyhedra share corners and edges with one another and form chains. All the bonds between cations and anions together form a three-dimensional network.

A calculation below may use another cell or other axes, or relax the structure again.

## Charges and bonding of CsAlSnAs2 in polymorph S306

It is one ordered structure, in space group C2/m.

Bader's analysis divides space at the surfaces across which the electron density has no gradient, so that each nucleus has a basin. The basins were found in the density of all electrons, rebuilt from the projector-augmented waves, with the weights of Yu and Trinkle in critic2. The smooth valence density was then added up in them, since a grid can't resolve the cusps at the nuclei.

The cell has 10 atoms, and these vectors in Å, which fix the axes x, y and z and all fractional coordinates: a₁ = (0.0000, -4.0244, 0.0000); a₂ = (-7.5637, 2.0122, 0.0339); a₃ = (0.5221, 0.0000, -9.9984). The density is that of r²SCAN+rVV10 in VASP at 600 eV, on a 6×3×3 mesh of k-points, and is tabulated on a grid of 72×144×180 points.

```
       N       E                     dE             d eps       ncg     rms          rms(c)
DAV:   1    -0.177074865620E+03   -0.17707E+03   -0.39637E+00  4816   0.176E+01    0.368E+00
DAV:   2    -0.177031253993E+03    0.43612E-01   -0.28146E-01  5640   0.525E+00    0.218E+00
DAV:   3    -0.177030589940E+03    0.66405E-03   -0.77811E-02  5432   0.171E+00    0.132E+00
DAV:   4    -0.177034361770E+03   -0.37718E-02   -0.13382E-02  5432   0.904E-01    0.387E-01
DAV:   5    -0.177034500327E+03   -0.13856E-03   -0.14200E-03  5528   0.335E-01    0.106E-01
DAV:   6    -0.177034442631E+03    0.57697E-04   -0.36784E-04  5832   0.154E-01    0.271E-02
DAV:   7    -0.177034405662E+03    0.36969E-04   -0.61009E-05  4248   0.534E-02    0.109E-02
DAV:   8    -0.177034409903E+03   -0.42409E-05   -0.11582E-05  3408   0.275E-02    0.112E-02
DAV:   9    -0.177034395149E+03    0.14754E-04   -0.26778E-06  2520   0.256E-02    0.346E-03
DAV:  10    -0.177034396930E+03   -0.17809E-05   -0.89047E-07  2256   0.243E-02
   1 F= -.17703440E+03 E0= -.17703440E+03  d E =-.729349E-24
```

This is critic2's table, with the atoms in order of atomic number. Volumes are in bohr³, each of 0.14818 Å³. The last column has the valence electrons in each basin, and the columns cp, ncp and mult, which label the sites, aren't used. Nor are Pop and Lap, the sums of the whole density and its Laplacian, which the cusps spoil.

```
* Integrated atomic properties
# Integrable properties 1 to 4
# Id   cp   ncp   Name  Z   mult     Volume            Pop             Lap          electrons
  1    1    1      Al   13  --   5.19870353E+01  1.09945523E+01 -1.41478518E-01  1.02925324E+00
  2    2    1      Al   13  --   5.19870134E+01  1.09945683E+01 -1.41498950E-01  1.02925315E+00
  3    3    2      As   33  --   2.16960023E+02  3.31386146E+01  1.31651376E-01  1.62336579E+01
  4    4    2      As   33  --   2.16960250E+02  3.31390195E+01  1.31518709E-01  1.62336625E+01
  5    5    3      As   33  --   2.64360221E+02  3.47627625E+01  1.17657793E-01  1.69583571E+01
  6    6    3      As   33  --   2.64361363E+02  3.47618151E+01  1.17611368E-01  1.69583820E+01
  7    7    4      Sn   50  --   2.37524213E+02  4.81716534E+01  4.52853275E-02  1.35368678E+01
  8    8    4      Sn   50  --   2.37524245E+02  4.81719732E+01  4.51569021E-02  1.35368687E+01
  9    9    5      Cs   55  --   2.55840656E+02  5.30512039E+01 -1.52843203E-01  8.24184946E+00
  10   10   5      Cs   55  --   2.55840656E+02  5.30528703E+01 -1.53060805E-01  8.24184946E+00
------------------------------------------------------------------------------------------------
  Sum                            2.05334568E+03  3.60239033E+02  6.54615251E-12  1.12000001E+02
```

critic2 took 5.1 s, reading the grids included, with 16 threads (AMD EPYC).

The basins hold 112.000 of the cell's 112 valence electrons, and fill 304.27 of its 304.27 Å³. An atom's charge is the valence count that the calculation gives it, less the electrons N in its basin. Its radius is that of a sphere of the basin's volume.

| Site | Atoms | Fractional position | Valence | N | Charge (e) | Volume (Å³) | Radius (Å) |
| --- | --- | --- | --- | --- | --- | --- | --- |
| Cs | 2 | 0.043 0.086 0.223 | 9 | 8.242 | +0.758 | 37.91 | 2.08 |
| Al | 2 | 0.229 0.459 0.895 | 3 | 1.029 | +1.971 | 7.70 | 1.23 |
| Sn | 2 | 0.348 0.695 0.403 | 14 | 13.537 | +0.463 | 35.20 | 2.03 |
| As1 | 2 | 0.266 0.531 0.658 | 15 | 16.234 | -1.234 | 32.15 | 1.97 |
| As2 | 2 | 0.361 0.721 0.058 | 15 | 16.958 | -1.958 | 39.17 | 2.11 |

For an error bar the charges were found again in r²SCAN with lighter settings: 500 eV, a 4×2×2 mesh, a grid of 60×108×144 points and no rVV10.

```
* Integrated atomic properties
# Integrable properties 1 to 4
# Id   cp   ncp   Name  Z   mult     Volume            Pop             Lap          electrons
  1    1    1      Al   13  --   5.24708252E+01  1.09237051E+01 -1.61390372E-02  1.03460389E+00
  2    2    1      Al   13  --   5.24708064E+01  1.09235009E+01 -1.59036577E-02  1.03460366E+00
  3    3    2      As   33  --   2.17273423E+02  3.30130661E+01 -1.90799383E+00  1.62349822E+01
  4    4    2      As   33  --   2.17273649E+02  3.30135985E+01 -1.90670668E+00  1.62349868E+01
  5    5    3      As   33  --   2.64055243E+02  3.39833995E+01  6.49869530E-02  1.69561793E+01
  6    6    3      As   33  --   2.64056366E+02  3.39827809E+01  6.54589507E-02  1.69562038E+01
  7    7    4      Sn   50  --   2.37233432E+02  6.18990190E+01  1.81577608E+00  1.35361521E+01
  8    8    4      Sn   50  --   2.37233464E+02  6.19121072E+01  1.81729711E+00  1.35361530E+01
  9    9    5      Cs   55  --   2.55639233E+02  5.23872160E+01  4.17058258E-02  8.23806618E+00
  10   10   5      Cs   55  --   2.55639233E+02  5.23878921E+01  4.15182938E-02  8.23806617E+00
------------------------------------------------------------------------------------------------
  Sum                            2.05334568E+03  3.84426286E+02 -6.47429332E-12  1.11999997E+02
```

critic2 took 1.6 s, reading the grids included, with 16 threads (AMD EPYC).

Then they were found with those settings in the hybrid HSE06.

```
       N       E                     dE             d eps       ncg     rms          rms(c)
DAV:   1    -0.498816481584E+02   -0.49882E+02   -0.67075E+00  1968   0.159E+01    0.150E+01
DAV:   2    -0.499506440614E+02   -0.68996E-01   -0.57502E-01  2776   0.620E+00    0.169E+01
DAV:   3    -0.499430731304E+02    0.75709E-02   -0.12985E-02  2112   0.663E-01    0.135E+01
DAV:   4    -0.499378413600E+02    0.52318E-02   -0.41638E-03  1776   0.387E-01    0.104E+01
DAV:   5    -0.499353053847E+02    0.25360E-02   -0.17420E-03  1664   0.363E-01    0.779E+00
DAV:   6    -0.499339752936E+02    0.13301E-02   -0.60881E-04  1288   0.377E-01    0.585E+00
DAV:   7    -0.499332373064E+02    0.73799E-03   -0.37166E-04   960   0.440E-01    0.439E+00
DAV:   8    -0.499328394911E+02    0.39782E-03   -0.41602E-04   992   0.481E-01    0.331E+00
DAV:   9    -0.499326409817E+02    0.19851E-03   -0.44058E-04  1024   0.458E-01    0.249E+00
DAV:  10    -0.499325465418E+02    0.94440E-04   -0.31166E-04  1000   0.457E-01    0.189E+00
DAV:  11    -0.499325067502E+02    0.39792E-04   -0.26827E-04   960   0.393E-01    0.143E+00
DAV:  12    -0.499324968010E+02    0.99492E-05   -0.22695E-04   960   0.405E-01    0.110E+00
DAV:  13    -0.499325011811E+02   -0.43801E-05   -0.20356E-04   984   0.333E-01    0.838E-01
DAV:  14    -0.499325122063E+02   -0.11025E-04   -0.16693E-04   960   0.343E-01
   1 F= -.49932512E+02 E0= -.49932512E+02  d E =-.585897E-32
```

```
* Integrated atomic properties
# Integrable properties 1 to 4
# Id   cp   ncp   Name  Z   mult     Volume            Pop             Lap          electrons
  1    1    1      Al   13  --   5.34318138E+01  1.09524401E+01 -7.06843317E-04  1.06300949E+00
  2    2    1      Al   13  --   5.34318061E+01  1.09522375E+01 -5.02081453E-04  1.06301018E+00
  3    3    2      As   33  --   2.18039331E+02  3.30165041E+01 -1.97909169E+00  1.62378542E+01
  4    4    2      As   33  --   2.18039529E+02  3.30170337E+01 -1.97769412E+00  1.62378585E+01
  5    5    3      As   33  --   2.63917039E+02  3.39638729E+01 -1.05354401E-02  1.69363460E+01
  6    6    3      As   33  --   2.63918028E+02  3.39632495E+01 -1.01791390E-02  1.69363668E+01
  7    7    4      Sn   50  --   2.36509925E+02  6.18825878E+01  2.02805609E+00  1.35203520E+01
  8    8    4      Sn   50  --   2.36510129E+02  6.18956661E+01  2.02984764E+00  1.35203456E+01
  9    9    5      Cs   55  --   2.54773890E+02  5.23921480E+01 -3.95372751E-02  8.24242434E+00
  10   10   5      Cs   55  --   2.54774185E+02  5.23928304E+01 -3.96571557E-02  8.24242987E+00
------------------------------------------------------------------------------------------------
  Sum                            2.05334568E+03  3.84428570E+02  1.34717099E-11  1.11999997E+02
```

The error bar is the root of the sum of the squares of the two changes in each element's mean. It covers the settings and the choice between these two functionals, and not the choice of how to divide space.

| Element | First run (e) | Lighter settings (e) | HSE06 (e) | ± |
| --- | --- | --- | --- | --- |
| Cs | +0.758 | +0.762 | +0.758 | 0.006 |
| Al | +1.971 | +1.965 | +1.937 | 0.029 |
| Sn | +0.463 | +0.464 | +0.480 | 0.016 |
| As | -1.596 | -1.596 | -1.587 | 0.008 |

Hirshfeld's rule divides space otherwise. It shares the density at each point among the atoms in proportion to their free, neutral densities, and usually gives smaller charges. Here it was applied to the smooth valence density of the first run.

```
* Integrated atomic properties
# Integrable properties 1 to 4
# Id   cp   ncp   Name  Z   mult     Volume            Pop             Lap          electrons
  1    1    1      Al   13  --   1.38723042E+02  1.28404663E+01  1.29533271E+00  2.94611400E+00
  2    2    1      Al   13  --   1.38723042E+02  1.28404827E+01  1.29533667E+00  2.94611433E+00
  3    3    2      As   33  --   1.63104402E+02  3.21197270E+01 -8.95317173E-01  1.51669188E+01
  4    4    2      As   33  --   1.63104402E+02  3.21201418E+01 -8.95321646E-01  1.51669333E+01
  5    5    3      As   33  --   1.75233640E+02  3.30710544E+01 -1.36134088E+00  1.52105585E+01
  6    6    3      As   33  --   1.75233640E+02  3.30701039E+01 -1.36134117E+00  1.52105805E+01
  7    7    4      Sn   50  --   2.38908370E+02  4.85140372E+01  1.35946051E-01  1.39078776E+01
  8    8    4      Sn   50  --   2.38908370E+02  4.85143806E+01  1.35962118E-01  1.39079021E+01
  9    9    5      Cs   55  --   3.10703384E+02  5.35734873E+01  8.25373578E-01  8.76850187E+00
  10   10   5      Cs   55  --   3.10703384E+02  5.35751521E+01  8.25369750E-01  8.76850033E+00
------------------------------------------------------------------------------------------------
  Sum                            2.05334568E+03  3.60239033E+02 -3.22208926E-12  1.12000001E+02
```

critic2 took 17.8 s, reading the grids included, with 16 threads (AMD EPYC).

| Element | Valence | Mean N | Hirshfeld charge (e) | Bader charge (e) |
| --- | --- | --- | --- | --- |
| Cs | 9 | 8.768 | +0.232 | +0.758 |
| Al | 3 | 2.946 | +0.054 | +1.971 |
| Sn | 14 | 13.908 | +0.092 | +0.463 |
| As | 15 | 15.189 | -0.189 | -1.596 |

The nominal charges are oxidation states that were assumed with the composition, and not calculated, so they need not be this structure's. Against them the mean Bader charges are Cs +0.76 for +1 (76%), Al +1.97 for +3 (66%), Sn +0.46 for +2 (23%) and As -1.60 for -3 (53%).

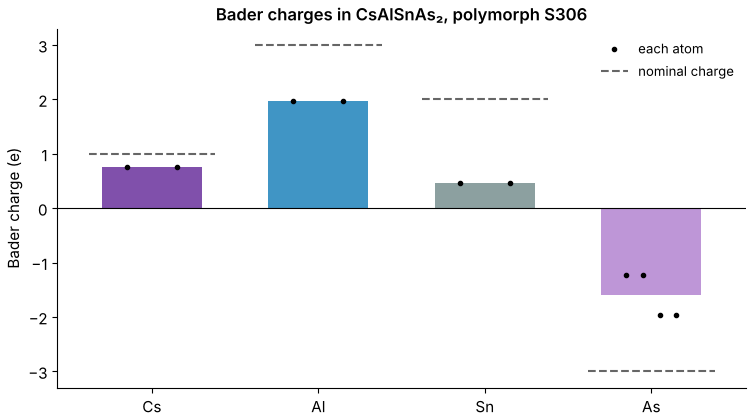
The Bader charge of each atom (dots) and each element's mean (bars), with the assumed nominal charges (dashed).

Neighbours are pairs with no third atom in the sphere that they span, and within 1.2 times either atom's nearest distance, with each distance scaled by the two covalent radii. A contact with under a fifth of the density of the densest one between the same elements is left out, as is one whose line dips twice. Along each pair's straight line the density of all electrons was interpolated, and its least value found. That lies close to the bond critical point of an unbent bond. It is low where closed shells touch, and higher where electrons are shared. Its place divides the distance into two radii.

| Pair | Distance (Å) | In the cell | Least density (e/Å³) | First radius (Å) | Second radius (Å) |
| --- | --- | --- | --- | --- | --- |
| Sn–As1 | 2.689 | 4 | 0.403 | 1.29 | 1.40 |
| Sn–As1 | 2.899 | 2 | 0.261 | 1.36 | 1.54 |
| Al–As1 | 2.471 | 2 | 0.346 | 0.89 | 1.58 |
| Al–As2 | 2.489 | 4 | 0.349 | 0.90 | 1.59 |
| Al–As2 | 2.496 | 2 | 0.339 | 0.90 | 1.60 |
| Al–Al | 2.948 | 2 | 0.194 | 1.47 | 1.47 |
| Cs–As1 | 3.669 | 4 | 0.070 | 1.83 | 1.83 |
| Cs–As2 | 3.728 | 4 | 0.065 | 1.83 | 1.90 |
| Cs–As2 | 3.814 | 4 | 0.058 | 1.87 | 1.95 |
| Cs–Al | 4.216 | 4 | 0.036 | 2.07 | 2.15 |
| Cs–Al | 4.223 | 2 | 0.034 | 2.07 | 2.15 |
| Cs–Al | 4.446 | 2 | 0.029 | 2.13 | 2.31 |
| Cs–Sn | 4.077 | 4 | 0.043 | 1.96 | 2.12 |
| Cs–Sn | 4.482 | 4 | 0.024 | 2.15 | 2.33 |
| Cs–Cs | 4.024 | 2 | 0.031 | 2.01 | 2.01 |
| Cs–Cs | 4.585 | 1 | 0.013 | 2.29 | 2.29 |

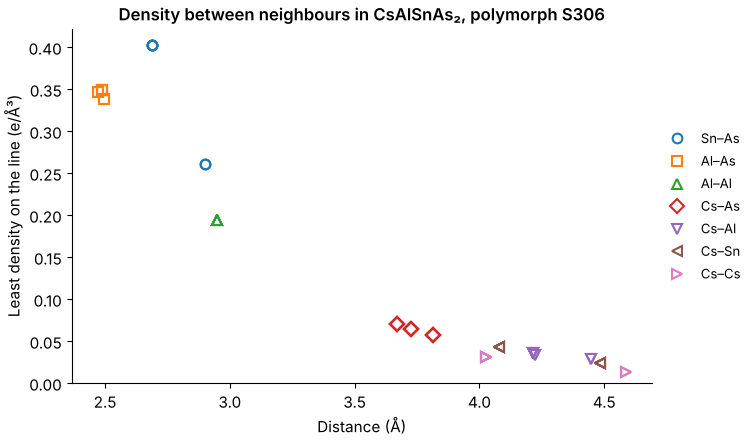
The least electron density on the straight line between each pair of neighbours, against their distance.

This is the density in e/Å³ along the densest contact of each pair of elements, against the share of the way from the first atom to the second.

| Share | Sn–As, 2.69 Å | Al–As, 2.49 Å | Al–Al, 2.95 Å | Cs–As, 3.67 Å | Cs–Al, 4.22 Å | Cs–Sn, 4.08 Å | Cs–Cs, 4.02 Å |
| --- | --- | --- | --- | --- | --- | --- | --- |
| 0.15 | 21.9 | 9.16 | 4.45 | 6.94 | 3.63 | 4.2 | 4.47 |
| 0.20 | 9.6 | 2.52 | 1.01 | 2.06 | 1.36 | 1.5 | 1.56 |
| 0.25 | 3.54 | 0.813 | 0.356 | 1.07 | 0.668 | 0.76 | 0.798 |
| 0.30 | 1.42 | 0.417 | 0.238 | 0.568 | 0.301 | 0.36 | 0.383 |
| 0.35 | 0.718 | 0.35 | 0.214 | 0.285 | 0.132 | 0.164 | 0.174 |
| 0.40 | 0.486 | 0.36 | 0.203 | 0.145 | 0.0625 | 0.0782 | 0.0792 |
| 0.45 | 0.412 | 0.394 | 0.197 | 0.0853 | 0.0391 | 0.0475 | 0.0407 |
| 0.50 | 0.406 | 0.442 | 0.194 | 0.0705 | 0.0362 | 0.0442 | 0.0306 |
| 0.55 | 0.443 | 0.513 | 0.197 | 0.0854 | 0.0437 | 0.0586 | 0.0407 |
| 0.60 | 0.524 | 0.615 | 0.203 | 0.128 | 0.0591 | 0.0914 | 0.0792 |
| 0.65 | 0.648 | 0.767 | 0.214 | 0.208 | 0.082 | 0.151 | 0.174 |
| 0.70 | 0.882 | 1.09 | 0.238 | 0.347 | 0.112 | 0.263 | 0.383 |
| 0.75 | 1.53 | 2.11 | 0.356 | 0.579 | 0.148 | 0.515 | 0.798 |
| 0.80 | 4.24 | 6.26 | 1.01 | 1.1 | 0.212 | 1.37 | 1.56 |
| 0.85 | 17 | 23.5 | 4.45 | 3.8 | 0.676 | 5.55 | 4.47 |

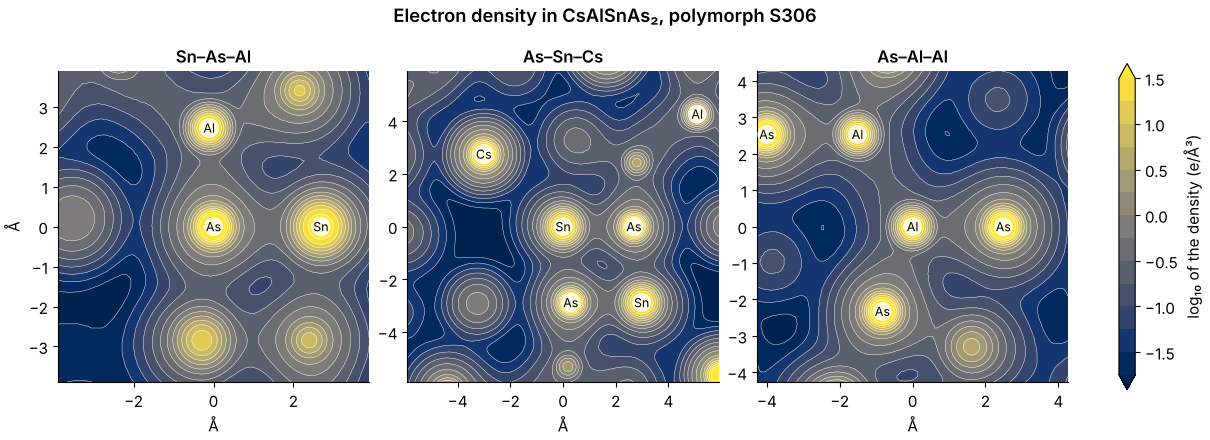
The density of all electrons in planes through Sn–As–Al, As–Sn–Cs and As–Al–Al, with contours a quarter of a decade apart. Atoms within 0.35 Å of a plane are labelled.

The electron localisation function, ELF, is near 1 where electrons pair, 0.5 in a uniform gas, and near 0 between closed shells. It was found from the smooth valence orbitals on a grid of 24×48×60 points, so it is only qualitative near a nucleus, and means nothing inside the cores. These are its values along the same lines.

| Share | Sn–As | Al–As | Al–Al | Cs–As | Cs–Al | Cs–Sn | Cs–Cs |
| --- | --- | --- | --- | --- | --- | --- | --- |
| 0.25 | 0.17 | 0.61 | 0.27 | 0.90 | 0.88 | 0.89 | 0.90 |
| 0.30 | 0.28 | 0.78 | 0.38 | 0.86 | 0.77 | 0.81 | 0.84 |
| 0.35 | 0.33 | 0.84 | 0.44 | 0.72 | 0.44 | 0.58 | 0.68 |
| 0.40 | 0.36 | 0.86 | 0.45 | 0.35 | 0.09 | 0.17 | 0.29 |
| 0.45 | 0.48 | 0.86 | 0.44 | 0.09 | 0.03 | 0.04 | 0.04 |
| 0.50 | 0.66 | 0.84 | 0.44 | 0.06 | 0.03 | 0.06 | 0.01 |
| 0.55 | 0.75 | 0.81 | 0.44 | 0.19 | 0.08 | 0.27 | 0.04 |
| 0.60 | 0.76 | 0.77 | 0.45 | 0.52 | 0.15 | 0.59 | 0.29 |
| 0.65 | 0.76 | 0.74 | 0.44 | 0.70 | 0.24 | 0.67 | 0.68 |
| 0.70 | 0.74 | 0.70 | 0.38 | 0.73 | 0.32 | 0.53 | 0.84 |
| 0.75 | 0.66 | 0.60 | 0.27 | 0.74 | 0.35 | 0.45 | 0.90 |

| Pair | Mean ELF where the density is least |
| --- | --- |
| Sn–As | 0.53 |
| Al–As | 0.84 |
| Al–Al | 0.44 |
| Cs–As | 0.05 |
| Cs–Al | 0.03 |
| Cs–Sn | 0.03 |
| Cs–Cs | 0.01 |

Only the outer shell of Al counts in this ELF, which raises it beside that element even where a bond is ionic. A high value there doesn't show covalent bonding.

Its maxima above 0.6 that lie over 0.45 Å from every nucleus mark bonding pairs, lone pairs, or the closed outer shell of an anion or a cation. One this close to a heavy atom can lie inside its core. In a void with almost no density the function is unreliable. Those over 0.5 Å beyond the nearest atom's covalent radius aren't listed. This is the highest beside each site.

| Nearest site | ELF | Fractional position | Distance (Å) | Next nearest | Its distance (Å) |
| --- | --- | --- | --- | --- | --- |
| Cs | 0.91 | 0.083 0.188 0.183 | 0.89 | As2 | 3.22 |
| Al | 0.88 | 0.750 0.500 0.200 | 1.02 | As1 | 1.46 |
| Sn | 0.84 | 0.542 0.083 0.600 | 1.68 | Cs | 3.01 |
| As2 | 0.84 | 0.583 0.125 0.983 | 1.26 | Cs | 3.11 |
| As1 | 0.78 | 0.667 0.375 0.400 | 0.94 | Sn | 2.07 |

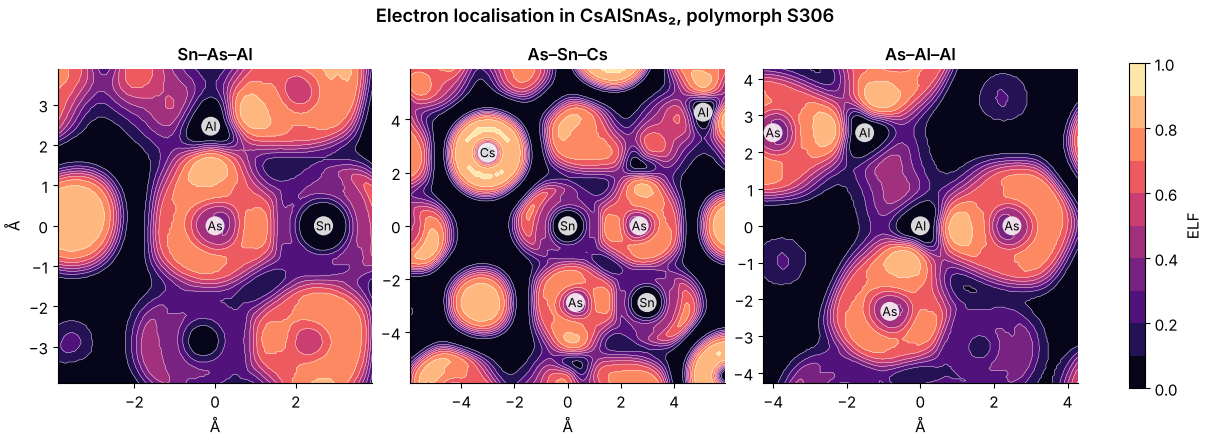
The electron localisation function of the valence electrons in planes through Sn–As–Al, As–Sn–Cs and As–Al–Al. Atoms within 0.35 Å of a plane are labelled, and values inside their cores mean nothing. Any specks or ragged edges where the density is low are numerical noise.

VASP averages an electron's electrostatic energy in the smooth density over a small sphere round each nucleus. Between atoms of one element, a lower energy tends to bind the core electrons more tightly. It isn't a core level, which also feels exchange and correlation, and the true shape of the atom's own shells inside its sphere. So calculated core levels can split by more or less. These are VASP's values in eV, with the atoms in order of atomic number.

```
 average (electrostatic) potential at core
       1 -80.2609       2 -80.2610       3 -37.8498       4 -37.8497       5 -37.4161
       6 -37.4160       7 -82.8999       8 -82.8997       9 -75.9234      10 -75.9234
```

| Site | Energy at the core (eV) | Below the element's mean (eV) | Madelung potential of the Bader charges (V) | Of the nominal charges (V) |
| --- | --- | --- | --- | --- |
| Cs | -75.923 | 0.00 | -5.26 | -7.39 |
| Al | -80.261 | 0.00 | -15.86 | -26.51 |
| Sn | -82.900 | 0.00 | -5.73 | -17.27 |
| As1 | -37.850 | +0.22 | +9.08 | +22.86 |
| As2 | -37.416 | -0.22 | +18.07 | +26.39 |

The Madelung potentials are Ewald sums over point charges at the other nuclei. A higher one binds electrons more tightly, but it leaves out the atom's own charge and the shapes of its neighbours, so it need not follow small shifts. Their energy, E = ½ Σ qV, is -8.45 eV per atom with the Bader charges and -26.92 with the nominal ones.

## Thermal expansion and heat capacity of polymorph S306

The phonons here are calculated in the learned interatomic potential that was used for the structure search.

A harmonic crystal doesn't expand. A real one does because its frequencies change with strain, so that straining it can lower the phonons' free energy at the cost of some elastic energy. Two routes are taken. The first expands to first order about the static structure, which gives every direction. The second finds the least of the free energy over several volumes, which also gives the bulk modulus against temperature, but it keeps the static shape of the cell at each volume. Neither includes the change of frequency that the phonons' own amplitudes bring.

### Polymorph S306

The structure (C2/m, 10 atoms) was taken from DFT and relaxed again in the learned potential, since phonons need a structure at rest in the forces that are used. Its volume went from 30.427 to 29.870 Å³ per atom, a change of −1.8%, and the furthest that an atom moved within the cell was 0.025 Å. The conventional cell is then a = 14.988, b = 3.989 and c = 10.003 Å, with α = 90.0°, β = 92.7° and γ = 90.0°.

The force constants come from moving each of the 10 atoms of the primitive cell by ±0.02 Å along three axes, in a supercell of 160 atoms whose shortest repeat is 18.1 Å. On a mesh of 20×10×8 wave vectors, which avoids Γ, the frequencies reach 11.19 THz and average 4.40 THz. The lowest is 0.18 THz, so none is imaginary.

The mesh's modes are spread as follows, per atom of the crystal. Each mode is divided among the elements by their shares of its kinetic energy.

| Frequency (THz) | All | Al | As | Sn | Cs |
| --- | --- | --- | --- | --- | --- |
| 0.00 to 0.37 | 0.0021 | 0.0001 | 0.0007 | 0.0006 | 0.0007 |
| 0.37 to 0.75 | 0.0676 | 0.0013 | 0.0181 | 0.0357 | 0.0125 |
| 0.75 to 1.12 | 0.1903 | 0.0025 | 0.0404 | 0.0814 | 0.0658 |
| 1.12 to 1.49 | 0.3172 | 0.0042 | 0.0410 | 0.0829 | 0.1892 |
| 1.49 to 1.86 | 0.2511 | 0.0030 | 0.0327 | 0.0542 | 0.1612 |
| 1.86 to 2.24 | 0.2392 | 0.0093 | 0.0586 | 0.0504 | 0.1210 |
| 2.24 to 2.61 | 0.1955 | 0.0121 | 0.0774 | 0.0729 | 0.0331 |
| 2.61 to 2.98 | 0.1434 | 0.0133 | 0.0867 | 0.0333 | 0.0100 |
| 2.98 to 3.36 | 0.1429 | 0.0142 | 0.1025 | 0.0229 | 0.0033 |
| 3.36 to 3.73 | 0.0705 | 0.0120 | 0.0523 | 0.0049 | 0.0013 |
| 3.73 to 4.10 | 0.0101 | 0.0015 | 0.0085 | 0.0001 | 0.0001 |
| 4.10 to 4.48 | 0.0100 | 0.0014 | 0.0084 | 0.0001 | 0.0001 |
| 4.48 to 4.85 | 0.1575 | 0.0157 | 0.1320 | 0.0093 | 0.0005 |
| 4.85 to 5.22 | 0.0059 | 0.0004 | 0.0051 | 0.0003 | 0.0000 |
| 5.22 to 5.59 | 0.0869 | 0.0043 | 0.0712 | 0.0112 | 0.0001 |
| 5.59 to 5.97 | 0.3000 | 0.0031 | 0.2120 | 0.0844 | 0.0005 |
| 5.97 to 6.34 | 0.1870 | 0.0014 | 0.1393 | 0.0459 | 0.0004 |
| 6.34 to 6.71 | 0.0228 | 0.0001 | 0.0141 | 0.0085 | 0.0001 |
| 7.83 to 8.20 | 0.0950 | 0.0841 | 0.0107 | 0.0002 | 0.0000 |
| 8.20 to 8.58 | 0.0534 | 0.0448 | 0.0084 | 0.0001 | 0.0000 |
| 8.58 to 8.95 | 0.0334 | 0.0265 | 0.0068 | 0.0001 | 0.0000 |
| 8.95 to 9.32 | 0.0870 | 0.0673 | 0.0195 | 0.0001 | 0.0000 |
| 9.32 to 9.70 | 0.1046 | 0.0827 | 0.0217 | 0.0002 | 0.0000 |
| 9.70 to 10.07 | 0.0266 | 0.0218 | 0.0048 | 0.0000 | 0.0000 |
| 10.44 to 10.82 | 0.0296 | 0.0249 | 0.0047 | 0.0001 | 0.0000 |
| 10.82 to 11.19 | 0.1704 | 0.1479 | 0.0222 | 0.0003 | 0.0000 |

#### Heat capacity and entropy

With x = hν/kT, a mode adds k·x²eˣ/(eˣ − 1)² to the heat capacity, k[x/(eˣ − 1) − ln(1 − e⁻ˣ)] to the entropy, and hν/2 + kT ln(1 − e⁻ˣ) to the free energy. These are averaged over the mesh, and given per atom. The mean square frequency is 29.02 THz², which corresponds to a Debye temperature of (h/k)·√(5⟨ν²⟩/3) = 334 K.

| T (K) | Free energy (meV) | Energy (meV) | Entropy (k) | Cv (k) | Cv (J/(g K)) |
| --- | --- | --- | --- | --- | --- |
| 0 | 27.31 | 27.31 | 0.0000 | 0.0000 | 0.0000 |
| 30 | 26.90 | 28.15 | 0.4839 | 0.8306 | 0.0806 |
| 40 | 26.36 | 28.99 | 0.7619 | 1.1050 | 0.1072 |
| 50 | 25.59 | 30.04 | 1.0334 | 1.3298 | 0.1290 |
| 75 | 22.67 | 33.40 | 1.6598 | 1.7646 | 0.1712 |
| 100 | 18.49 | 37.56 | 2.2125 | 2.0755 | 0.2014 |
| 125 | 13.19 | 42.28 | 2.7009 | 2.2974 | 0.2229 |
| 150 | 6.89 | 47.41 | 3.1345 | 2.4558 | 0.2383 |
| 200 | −8.25 | 58.46 | 3.8710 | 2.6536 | 0.2575 |
| 250 | −26.28 | 70.15 | 4.4761 | 2.7639 | 0.2682 |
| 300 | −46.69 | 82.22 | 4.9864 | 2.8300 | 0.2746 |
| 350 | −69.15 | 94.51 | 5.4260 | 2.8722 | 0.2787 |
| 400 | −93.37 | 106.95 | 5.8115 | 2.9007 | 0.2815 |
| 450 | −119.16 | 119.49 | 6.1544 | 2.9207 | 0.2834 |
| 500 | −146.36 | 132.11 | 6.4629 | 2.9353 | 0.2848 |
| 600 | −204.43 | 157.49 | 7.0000 | 2.9546 | 0.2867 |
| 700 | −266.77 | 183.01 | 7.4564 | 2.9665 | 0.2878 |
| 800 | −332.77 | 208.61 | 7.8530 | 2.9742 | 0.2886 |
| 900 | −401.98 | 234.26 | 8.2037 | 2.9796 | 0.2891 |
| 1000 | −474.05 | 259.96 | 8.5178 | 2.9834 | 0.2895 |

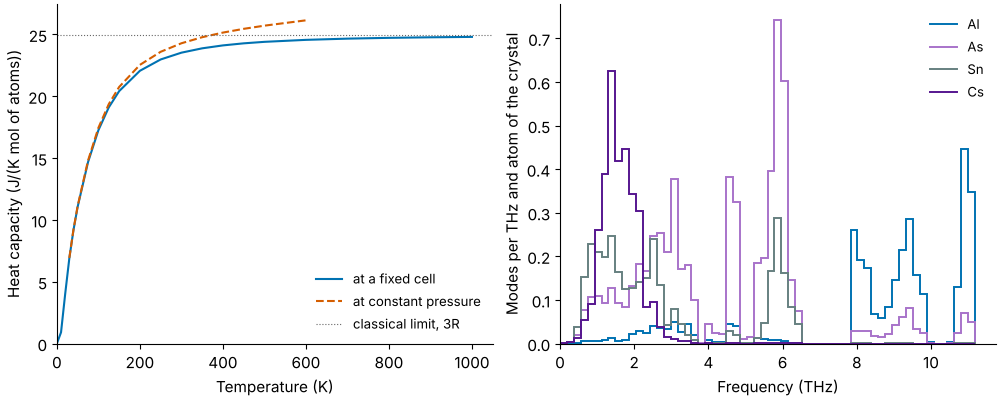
The lattice's heat capacity in S306 (left), and the density of the phonons from which it comes, divided among the elements by their shares of each mode's kinetic energy (right). The curve at constant pressure ends before the strain from warming passes 1.7% in the mean or 3% in one direction.

#### Stiffness

The cell was strained by ±0.6% in each of the six Voigt directions, with shears as engineering strains, and its atoms were relaxed each time. x, y and z are the Cartesian axes in which the conventional cell's unit vectors are a = (1.000, 0.000, 0.000), b = (0.000, 1.000, 0.000), c = (−0.047, 0.000, 0.999). Stresses are in GPa, and positive in tension.

| Strain | xx | yy | zz | yz | xz | xy | Energy (meV/atom) | Largest shift (Å) |
| --- | --- | --- | --- | --- | --- | --- | --- | --- |
| +xx | 0.202 | 0.089 | 0.067 | 0.000 | 0.006 | 0.000 | 0.114 | 0.021 |
| −xx | −0.211 | −0.098 | −0.073 | 0.000 | −0.009 | 0.000 | 0.117 | 0.020 |
| +yy | 0.091 | 0.490 | 0.059 | 0.000 | 0.003 | 0.000 | 0.275 | 0.006 |
| −yy | −0.094 | −0.514 | −0.059 | 0.000 | −0.003 | 0.000 | 0.286 | 0.005 |
| +zz | 0.066 | 0.054 | 0.397 | 0.000 | −0.051 | 0.000 | 0.223 | 0.012 |
| −zz | −0.072 | −0.064 | −0.400 | 0.000 | 0.052 | 0.000 | 0.223 | 0.012 |
| +yz | −0.001 | 0.001 | −0.002 | 0.106 | 0.000 | −0.016 | 0.060 | 0.014 |
| −yz | −0.001 | 0.001 | −0.002 | −0.107 | 0.000 | 0.016 | 0.060 | 0.014 |
| +xz | 0.005 | 0.002 | −0.052 | 0.000 | 0.078 | 0.000 | 0.043 | 0.011 |
| −xz | −0.011 | −0.004 | 0.052 | 0.000 | −0.078 | 0.000 | 0.044 | 0.009 |
| +xy | −0.002 | −0.001 | −0.001 | −0.017 | 0.001 | 0.085 | 0.048 | 0.018 |
| −xy | −0.002 | −0.001 | −0.001 | 0.016 | 0.001 | −0.086 | 0.048 | 0.018 |

Each column of the stiffness is the difference between two such stresses over 0.012. So C₁₁ = (0.202 − (−0.211))/0.012 = 34.4 GPa. Making the matrix symmetric and giving it the relaxed structure's symmetry changes no entry by more than 0.1 GPa.

| C (GPa) | xx | yy | zz | yz | xz | xy |
| --- | --- | --- | --- | --- | --- | --- |
| xx | 34.4 | 15.5 | 11.6 | 0.0 | 1.3 | 0.0 |
| yy | 15.5 | 83.7 | 9.8 | 0.0 | 0.5 | 0.0 |
| zz | 11.6 | 9.8 | 66.4 | 0.0 | −8.6 | 0.0 |
| yz | 0.0 | 0.0 | 0.0 | 17.8 | 0.0 | −2.7 |
| xz | 1.3 | 0.5 | −8.6 | 0.0 | 13.0 | 0.0 |
| xy | 0.0 | 0.0 | 0.0 | −2.7 | 0.0 | 14.2 |

Its least eigenvalue is 11.2 GPa, so it resists every strain. Its inverse is the compliance S, and one over the sum of S's upper left nine entries is the static bulk modulus under even pressure, 25.2 GPa.

#### Grüneisen parameters

The force constants were calculated again in each of the twelve strained cells. A mode with eigenvector e and angular frequency ω then has γᵢ = −⟨e|∂D/∂εᵢ|e⟩/(2ω²) = −∂ln ω/∂εᵢ, where D is the dynamical matrix, and its volume parameter is the mean of γ along x, y and z. The optical modes at Γ are these. Each tensor is given the relaxed structure's symmetry, since a supercell can have less. Modes within 0.005 THz share their mean. No separate long-range electric term is added to the phonons, so the splitting of longitudinal from transverse optical modes is missing at Γ and rough near it.

| Mode | THz | Mostly | γ xx | γ yy | γ zz | γ volume |
| --- | --- | --- | --- | --- | --- | --- |
| 4 | 0.64 | Sn 45% | 4.32 | −2.15 | 0.85 | 1.00 |
| 5 | 0.93 | Sn 72% | 3.92 | 7.99 | 1.68 | 4.53 |
| 6 | 1.47 | Cs 94% | 1.72 | 1.63 | 2.28 | 1.88 |
| 7 | 1.49 | Cs 67% | 4.03 | 2.84 | 2.68 | 3.18 |
| 8 | 1.53 | Cs 77% | 3.59 | 1.67 | 1.41 | 2.23 |
| 9 | 1.55 | Cs 41% | 2.27 | 1.29 | 1.02 | 1.53 |
| 10 | 1.75 | Cs 89% | 3.13 | 2.28 | −0.40 | 1.67 |
| 11 | 1.91 | As 53% | 2.14 | 1.28 | 0.00 | 1.14 |
| 12 | 1.94 | As 46% | 5.72 | 3.62 | −1.93 | 2.47 |
| 13 | 2.14 | Cs 50% | 2.93 | 2.39 | 0.67 | 2.00 |
| 14 | 2.68 | As 60% | 1.40 | 1.90 | 0.76 | 1.35 |
| 15 | 2.78 | As 45% | 2.63 | 2.02 | 1.69 | 2.12 |
| 16 | 2.92 | As 60% | 1.45 | 1.19 | 0.97 | 1.20 |
| 17 | 3.48 | As 85% | 0.65 | 0.31 | 0.68 | 0.55 |
| 18 | 4.88 | As 87% | 1.05 | 1.28 | 0.61 | 0.98 |
| 19 | 5.32 | As 90% | 0.50 | 0.78 | 0.55 | 0.61 |
| 20 | 5.53 | As 62% | 0.47 | 1.22 | 0.58 | 0.76 |
| 21 | 5.56 | As 59% | 0.43 | 1.33 | 0.59 | 0.78 |
| 22 | 6.05 | As 96% | 0.41 | 1.24 | 1.01 | 0.89 |
| 23 | 6.30 | As 61% | 0.20 | 1.16 | 0.44 | 0.60 |
| 24 | 6.44 | As 63% | 0.33 | 1.23 | 0.27 | 0.61 |
| 25 | 8.32 | Al 91% | 0.61 | 0.49 | 0.18 | 0.43 |
| 26 | 8.92 | Al 75% | 0.46 | 2.25 | −0.33 | 0.79 |
| 27 | 8.94 | Al 84% | 0.03 | 0.15 | 2.53 | 0.90 |
| 28 | 9.60 | Al 85% | 0.28 | 2.16 | 0.49 | 0.98 |
| 29 | 10.85 | Al 78% | 0.30 | 1.08 | 0.38 | 0.59 |
| 30 | 11.20 | Al 87% | 0.01 | 0.88 | 1.87 | 0.92 |

Over the whole mesh, with the branches numbered by frequency at each wave vector:

| Branch | Range (THz) | Mean γ | Its standard deviation | Heat capacity at 300 K (k) | Mostly |
| --- | --- | --- | --- | --- | --- |
| 1 | 0.18 to 0.97 | 2.98 | 1.16 | 0.999 | Sn 58% |
| 2 | 0.23 to 1.11 | 2.04 | 0.69 | 0.998 | Cs 43% |
| 3 | 0.33 to 1.29 | 2.24 | 0.69 | 0.997 | Cs 47% |
| 4 | 0.70 to 1.38 | 1.97 | 0.50 | 0.997 | Cs 64% |
| 5 | 0.88 to 1.54 | 1.66 | 0.58 | 0.996 | Cs 49% |
| 6 | 1.18 to 1.74 | 1.77 | 0.34 | 0.995 | Cs 64% |
| 7 | 1.28 to 1.94 | 1.88 | 0.38 | 0.994 | Cs 64% |
| 8 | 1.39 to 2.04 | 1.65 | 0.24 | 0.993 | Cs 67% |
| 9 | 1.45 to 2.24 | 1.69 | 0.37 | 0.992 | Cs 64% |
| 10 | 1.59 to 2.36 | 1.52 | 0.20 | 0.991 | Cs 48% |
| 11 | 1.80 to 2.56 | 1.34 | 0.33 | 0.989 | Sn 36% |
| 12 | 1.96 to 2.62 | 1.63 | 0.35 | 0.988 | Sn 40% |
| 13 | 2.12 to 3.10 | 1.22 | 0.58 | 0.985 | As 61% |
| 14 | 2.42 to 3.17 | 1.06 | 0.48 | 0.983 | As 65% |
| 15 | 2.68 to 3.45 | 1.09 | 0.45 | 0.981 | As 65% |
| 16 | 2.93 to 3.60 | 0.93 | 0.35 | 0.977 | As 68% |
| 17 | 3.50 to 4.71 | 0.75 | 0.13 | 0.961 | As 84% |
| 18 | 4.54 to 4.87 | 0.82 | 0.09 | 0.954 | As 84% |
| 19 | 5.20 to 5.78 | 0.74 | 0.10 | 0.938 | As 85% |
| 20 | 5.53 to 5.87 | 0.79 | 0.09 | 0.933 | As 65% |
| 21 | 5.57 to 5.92 | 0.78 | 0.06 | 0.932 | As 68% |
| 22 | 5.80 to 6.04 | 0.77 | 0.06 | 0.928 | As 82% |
| 23 | 5.88 to 6.39 | 0.73 | 0.07 | 0.925 | As 66% |
| 24 | 6.00 to 6.44 | 0.72 | 0.08 | 0.923 | As 73% |
| 25 | 7.88 to 8.33 | 0.49 | 0.08 | 0.872 | Al 90% |
| 26 | 8.07 to 9.06 | 0.72 | 0.06 | 0.856 | Al 80% |
| 27 | 8.96 to 9.53 | 0.93 | 0.11 | 0.836 | Al 78% |
| 28 | 9.32 to 9.89 | 1.04 | 0.04 | 0.825 | Al 80% |
| 29 | 10.62 to 10.99 | 0.68 | 0.09 | 0.782 | Al 85% |
| 30 | 10.82 to 11.19 | 0.80 | 0.07 | 0.776 | Al 87% |

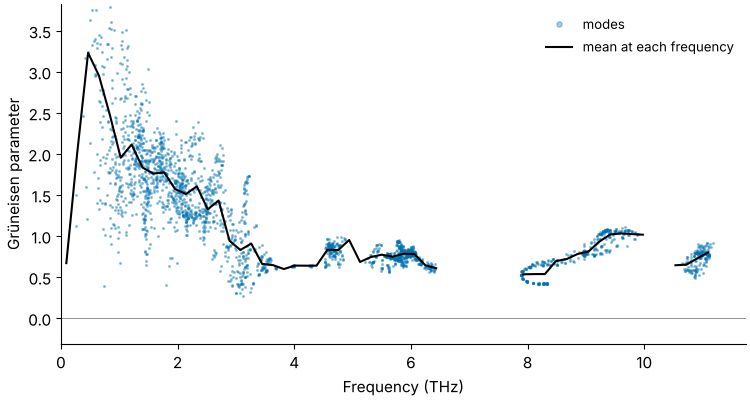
The volume Grüneisen parameters of 2,500 modes of S306 picked at random from the mesh, of which 18 lie outside the plot. A positive one softens as the crystal swells. Modes with a negative one hold 0.0% of the heat capacity at 300 K.

#### Expansion to first order

Warming at a fixed cell builds up a thermal pressure, positive in compression, whose slope with temperature is Σ c·γᵢ/V over the modes, where c is a mode's heat capacity. Letting the cell yield turns that into α = S·Σ c·γ/V. At 300 K, Cv = 2.8300 k per atom and V = 29.870 Å³ per atom, so Cv/V = 1.3081 MPa/K.

| Direction | γ, weighted by heat capacity | Thermal pressure's slope (MPa/K) | α (10⁻⁶/K) |
| --- | --- | --- | --- |
| xx | 1.333 | 1.744 | 37.10 |
| yy | 1.831 | 2.396 | 20.53 |
| zz | 0.657 | 0.859 | 8.56 |
| yz | 0.000 | 0.000 | 0.00 |
| xz | 0.380 | 0.497 | 39.56 |
| xy | 0.000 | 0.000 | 0.00 |

The first three add up to a volume coefficient of 66.2×10⁻⁶/K, and the shears are engineering strains. The tensor's principal values are −1.6, 20.5, 47.2×10⁻⁶/K. Zero-point motion alone swells the static cell by 0.48% in volume. The heat capacity at constant pressure adds T·V·α·C·α, which is 0.0915 k per atom at 300 K.

| T (K) | γ = αBV/Cv | α along a (10⁻⁶/K) | along b | along c | α volume | Volume over the static one (%) | Cp (J/(K mol of atoms)) |
| --- | --- | --- | --- | --- | --- | --- | --- |
| 30 | 1.993 | 17.87 | 9.10 | 1.76 | 30.33 | 0.523 | 6.928 |
| 40 | 1.870 | 23.37 | 10.79 | 2.01 | 37.87 | 0.557 | 9.229 |
| 50 | 1.770 | 27.02 | 12.06 | 2.30 | 43.12 | 0.598 | 11.120 |
| 75 | 1.587 | 31.96 | 14.46 | 3.12 | 51.32 | 0.717 | 14.798 |
| 100 | 1.477 | 34.20 | 16.20 | 3.95 | 56.16 | 0.852 | 17.451 |
| 125 | 1.409 | 35.35 | 17.46 | 4.67 | 59.29 | 0.996 | 19.367 |
| 150 | 1.365 | 36.00 | 18.37 | 5.24 | 61.42 | 1.147 | 20.755 |
| 200 | 1.316 | 36.64 | 19.51 | 6.01 | 63.98 | 1.462 | 22.543 |
| 250 | 1.291 | 36.94 | 20.15 | 6.46 | 65.37 | 1.785 | 23.601 |
| 300 | 1.277 | 37.09 | 20.53 | 6.74 | 66.19 | 2.114 | 24.290 |
| 350 | 1.268 | 37.19 | 20.78 | 6.93 | 66.71 | 2.447 | 24.780 |
| 400 | 1.262 | 37.25 | 20.94 | 7.05 | 67.07 | 2.781 | 25.154 |
| 450 | 1.258 | 37.29 | 21.06 | 7.14 | 67.31 | 3.117 | 25.457 |
| 500 | 1.255 | 37.31 | 21.14 | 7.21 | 67.49 | 3.454 | 25.714 |
| 600 | 1.251 | 37.35 | 21.26 | 7.29 | 67.73 | 4.130 | 26.146 |

Under 30 K the mesh is too coarse for the few modes that count. By 700 K the strain from warming has passed 1.7% in the mean or 3% in one direction, and a theory of first order gives no value.

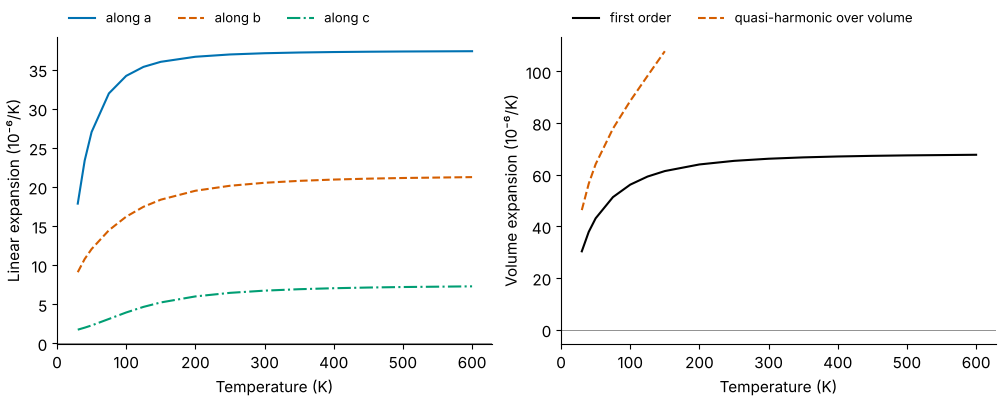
The coefficients of thermal expansion of S306, along the conventional cell's axes to first order (left) and of its volume (right). The first-order curves end before the strain from warming passes 1.7% in the mean or 3% in one direction. The quasi-harmonic curve ends where its least free energy leaves the volumes in the fit, or at 1,000 K.

#### The quasi-harmonic approximation over volume

At each of these volumes the cell's shape and the atoms were relaxed in the static potential, and the phonons were calculated again. Energies are in meV per atom, the static one being measured from the static minimum.

| Change (%) | Volume (Å³/atom) | Static energy | Static pressure (GPa) | Lowest mode (THz) | Mean (THz) | Phonons' free energy at 0 K | 300 K | 600 K | 900 K | In the fit |
| --- | --- | --- | --- | --- | --- | --- | --- | --- | --- | --- |
| −3.5 | 28.824 | 3.14 | 1.003 | 0.18 | 4.538 | 28.15 | −43.09 | −197.41 | −391.49 | yes |
| −2.0 | 29.272 | 0.99 | 0.544 | 0.18 | 4.481 | 27.80 | −44.53 | −200.21 | −395.67 | yes |
| −1.0 | 29.571 | 0.24 | 0.262 | 0.18 | 4.445 | 27.57 | −45.37 | −201.85 | −398.12 | yes |
| 0.0 | 29.870 | 0.00 | 0.000 | 0.18 | 4.402 | 27.31 | −46.69 | −204.43 | −401.98 | yes |
| 1.0 | 30.168 | 0.23 | −0.242 | 0.17 | 4.366 | 27.09 | −47.66 | −206.33 | −404.81 | yes |
| 2.0 | 30.467 | 0.89 | −0.461 | 0.17 | 4.323 | 26.82 | −49.17 | −209.30 | −409.25 | yes |
| 3.5 | 30.915 | 2.58 | −0.736 | 0.11 | 4.265 | 26.46 | −50.91 | −212.71 | −414.34 | no |
| 5.0 | 31.363 | 4.89 | −0.875 | 0.16 | 4.227 | 26.22 | −50.89 | −212.60 | −414.16 | no |
| 7.0 | 31.961 | 8.39 | −0.991 | 0.17 | 4.198 | 26.04 | −50.02 | −210.78 | −411.42 | no |
| 9.5 | 32.707 | 14.00 | −1.419 | 0.17 | 4.122 | 25.57 | −51.92 | −214.47 | −416.93 | no |

Modes that are imaginary or under 0.1 THz are left out of the sums, and take their entropy with them. So the fit uses the longest run of volumes round the static one in which a real lowest mode keeps a third of its frequency, the share that is left out changes by under 0.05%, the cell relaxed, and the results lie on smooth curves.

The static energy is fitted by a third-order Birch–Murnaghan curve, which gives the calculated pressures within 0.01 GPa, and the phonons' free energy by a parabola, which misses it at 300 K by at most 0.135 meV per atom. Their sum F is least at the equilibrium volume. There B = V·∂²F/∂V², α = (∂s/∂V)/B with s the entropy, and Cp = Cv + T·V·B·α².

| T (K) | Volume (Å³/atom) | B (GPa) | α volume (10⁻⁶/K) | The same to first order | Cp (J/(K mol of atoms)) |
| --- | --- | --- | --- | --- | --- |
| 0 | 30.0317 | 24.0 | 0.0 | 0.0 | 0.000 |
| 50 | 30.0847 | 23.1 | 64.1 | 43.1 | 11.216 |
| 75 | 30.1385 | 22.4 | 77.8 | 51.3 | 14.932 |
| 100 | 30.2013 | 21.6 | 88.6 | 56.2 | 17.643 |
| 125 | 30.2720 | 20.7 | 98.3 | 59.3 | 19.638 |
| 150 | 30.3500 | 19.9 | 107.8 | 61.4 | 21.130 |

By 200 K the least free energy has left the volumes in the fit, and no value is given.

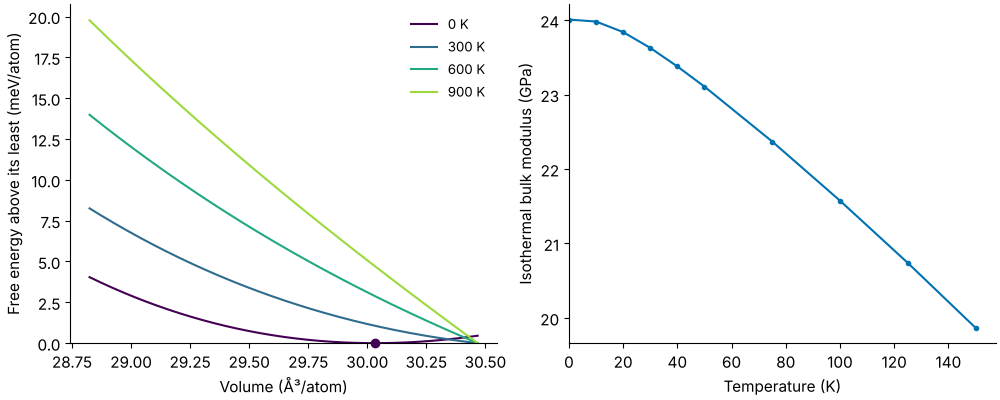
The fitted quasi-harmonic free energy of S306 against volume, each curve measured from its own lowest value, with a dot on each minimum that lies inside the range (left). The bulk modulus is the curvature at the minimum (right).

#### Error bars

The first-order calculation was repeated with a supercell of 80 atoms, a mesh of 14×8×6 and strains of ±1.0%. Its lowest mode is 0.16 THz. At 300 K the two runs give the following.

| Run | α along a (10⁻⁶/K) | along b | along c | α volume | γ = αBV/Cv | Static B (GPa) | Cp (J/(K mol of atoms)) | Entropy (J/(K mol of atoms)) |
| --- | --- | --- | --- | --- | --- | --- | --- | --- |
| Main | 37.09 | 20.53 | 6.74 | 66.19 | 1.28 | 25.23 | 24.29 | 41.46 |
| Repeated | 60.50 | 11.29 | 13.51 | 86.17 | 1.66 | 25.22 | 24.60 | 41.57 |

The route over volume ends at 150 K, so the two theories' difference there is carried to 300 K in proportion to the temperature.

| Value | Source | Arithmetic | Change |
| --- | --- | --- | --- |
| Volume expansion, first order (10⁻⁶/K) | supercell, mesh and strain | 86.17 − 66.19 | 19.98 |
| Volume expansion, first order (10⁻⁶/K) | the two theories | (107.83 − 61.42) × 300/150 | 92.82 |
| Grüneisen parameter, αBV/Cv | supercell, mesh and strain | 1.66 − 1.28 | 0.38 |
| Grüneisen parameter, αBV/Cv | the two theories | 92.82 × 0.0193, which is BV/Cv in 10⁶ K | 1.79 |
| Cp (J/(K mol of atoms)) | supercell, mesh and strain | 24.60 − 24.29 | 0.31 |
| Cp (J/(K mol of atoms)) | the expansion's bar | 2 × 94.95/69.32 × 0.76, which is Cp − Cv; 69.32 is the sum of the principal expansions without their signs | 2.08 |
| Vibrational entropy (J/(K mol of atoms)) | supercell, mesh and strain | 41.57 − 41.46 | 0.11 |
| Static bulk modulus (GPa) | supercell, mesh and strain | 25.22 − 25.23 | −0.01 |

A value's bar is the root of the sum of the squares of its changes, and at least one in the last place that is printed.

### The polymorph's values

| At 300 K | Value | Error bar | The bar covers |
| --- | --- | --- | --- |
| Volume expansion, first order (10⁻⁶/K) | 66.2 | ±94.9 | supercell, mesh and strain; the two theories |
| Grüneisen parameter, αBV/Cv | 1.28 | ±1.83 | supercell, mesh and strain; the two theories |
| Cp (J/(K mol of atoms)) | 24.29 | ±2.10 | supercell, mesh and strain; the expansion's bar |
| Vibrational entropy (J/(K mol of atoms)) | 41.46 | ±0.11 | supercell, mesh and strain |
| Static bulk modulus (GPa) | 25.2 | ±0.1 | supercell, mesh and strain |
| Cp (J/(g K)) | 0.283 | ±0.025 | supercell, mesh and strain; the expansion's bar |
| Debye temperature of the hot limit, from the mean square frequency (K) | 334 | not calculated | nothing |

The linear expansion of S306 at 300 K, to first order and in 10⁻⁶/K, is:

| Run | Along a | Along b | Along c | Least principal value | Middle | Greatest |
| --- | --- | --- | --- | --- | --- | --- |
| Main | 37.1 | 20.5 | 6.7 | −1.6 | 20.5 | 47.2 |
| Repeated with other settings | 60.5 | 11.3 | 13.5 | 11.3 | 12.2 | 62.7 |

As a test, six supercells were drawn from the harmonic phonons' own distribution of displacements, with zero-point motion. This is the rms force that the harmonic constants miss in them, as a share of the whole, at the first of 100, 300 and 600 K where it passes 40%. A large share need not shift an element's mean frequency much.

| T (K) | All atoms of S306 | Al | As | Sn | Cs |
| --- | --- | --- | --- | --- | --- |
| 600 | 43% | 33% | 43% | 53% | 49% |

No bar covers anharmonicity beyond the quasi-harmonic level or the functional's error. Over all directions, the two runs' linear expansions of S306 differ by up to 27.6 × 10⁻⁶/K, or 57% of the range of the main run's principal values, so the anisotropy isn't resolved. Even at 100 K the two routes give 56.2 and 88.6 × 10⁻⁶/K for S306, so their difference may be partly numerical. In S306 43% of the rms force at 600 K isn't harmonic, so its values at that temperature and above are rough. No separate long-range electric term is added to the phonons, so the splitting of longitudinal from transverse optical modes is missing at Γ and rough near it. Values above room temperature assume that the phase survives.

## Thermal conductivity of the lattice of polymorph S306

The phonons here are calculated in the learned interatomic potential that was used for the structure search.

Phonons carry heat in two ways. Each mode travels as a particle until it is scattered, which gives κ = Σ c·v·v·τ/V from its heat capacity c, group velocity v and lifetime τ. Where branches lie closer together than their widths, heat also passes between them like a wave. That second part, the coherence, comes from the terms of the Green–Kubo formula that join two different branches at one wave vector, each weighted by a Lorentzian of their difference in frequency with the sum of their widths. It is negligible in simple crystals, but its share grows with temperature, and it can dominate in large or soft cells. Both need the modes' widths, and so the cubic part of the energy.

### Polymorph S306

The structure (10 atoms in the primitive cell) is at rest in the potential, and its harmonic constants come from a supercell of 160 atoms.

#### How anharmonic it is

Six supercells were drawn at each temperature from the harmonic phonons' own distribution of displacements, with zero-point motion and without modes under 0.3 THz. The measure is the rms of the force that the harmonic constants miss, over the rms of the whole force. Perturbation theory is taken here to be rough where that passes 0.4.

| T (K) | All atoms | Al | As | Sn | Cs |
| --- | --- | --- | --- | --- | --- |
| 100 | 0.185 | 0.165 | 0.191 | 0.194 | 0.223 |
| 300 | 0.287 | 0.242 | 0.286 | 0.346 | 0.336 |
| 600 | 0.433 | 0.329 | 0.428 | 0.527 | 0.492 |

#### Third-order force constants

Each atom of the primitive cell was moved by ±0.03 Å along each axis, together with each atom within 6.59 Å of it, in a supercell of 100 atoms. That took 13,464 supercells. From the force F on a third atom, Φ = −[F(+,+) − F(+,−) − F(−,+) + F(−,−)]/(4h²), where h is the step. The constants were kept for the 7,150 ordered sets of three atoms, the first in the primitive cell, that all lie within that range of one another. They should not depend on the order of the three, and averaging over the orders changed them by 2.65%. They should also sum to zero over any one atom, since moving the whole crystal costs nothing. The cut-off breaks that rule slightly, and restoring it changed them by 1.72%.

#### Widths

A mode decays into two others, or merges with one, at a rate given by the golden rule, and its width is that rate over 2π. The sum runs over a mesh of 896 wave vectors, of which 247 are distinct, with tetrahedra for the conservation of energy. Natural isotopes add a width that doesn't depend on temperature. Widths here are full widths in THz, and a lifetime is τ = 1/(2π × width). These are the optical modes at Γ. The rule fails for a mode that is wider than its frequency, and overstates the isotopes' width in a flat branch. No separate long-range electric term is added to the phonons, so the splitting of longitudinal from transverse optical modes is missing at Γ and rough near it.

| Mode | THz | Width at 100 K | 300 K | 600 K | From isotopes | Lifetime at 300 K (ps) |
| --- | --- | --- | --- | --- | --- | --- |
| 4 | 0.64 | 0.0263 | 0.0831 | 0.1670 | 0.0000 | 1.92 |
| 5 | 0.93 | 0.0226 | 0.0711 | 0.1428 | 0.0002 | 2.23 |
| 6 | 1.47 | 0.0101 | 0.0315 | 0.0633 | 0.0000 | 5.05 |
| 7 | 1.49 | 0.0179 | 0.0565 | 0.1135 | 0.0002 | 2.81 |
| 8 | 1.53 | 0.0279 | 0.0866 | 0.1739 | 0.0001 | 1.84 |
| 9 | 1.55 | 0.0177 | 0.0550 | 0.1103 | 0.0002 | 2.89 |
| 10 | 1.75 | 0.0455 | 0.1404 | 0.2816 | 0.0001 | 1.13 |
| 11 | 1.91 | 0.0294 | 0.0924 | 0.1856 | 0.0000 | 1.72 |
| 12 | 1.94 | 0.0845 | 0.2627 | 0.5274 | 0.0001 | 0.606 |
| 13 | 2.14 | 0.0623 | 0.1907 | 0.3823 | 0.0001 | 0.834 |
| 14 | 2.68 | 0.0547 | 0.1759 | 0.3559 | 0.0001 | 0.904 |
| 15 | 2.78 | 0.0446 | 0.1348 | 0.2700 | 0.0011 | 1.17 |
| 16 | 2.92 | 0.1056 | 0.3211 | 0.6435 | 0.0002 | 0.495 |
| 17 | 3.48 | 0.0147 | 0.0526 | 0.1080 | 0.0000 | 3.02 |
| 18 | 4.88 | 0.0760 | 0.2437 | 0.4918 | 0.0000 | 0.653 |
| 19 | 5.32 | 0.1024 | 0.3008 | 0.6015 | 0.0000 | 0.529 |
| 20 | 5.53 | 0.0195 | 0.0596 | 0.1195 | 0.0000 | 2.67 |
| 21 | 5.56 | 0.0162 | 0.0484 | 0.0968 | 0.0028 | 3.11 |
| 22 | 6.05 | 0.0598 | 0.1795 | 0.3604 | 0.0002 | 0.886 |
| 23 | 6.30 | 0.0170 | 0.0490 | 0.0976 | 0.0039 | 3.01 |
| 24 | 6.44 | 0.0346 | 0.1030 | 0.2064 | 0.0005 | 1.54 |
| 25 | 8.32 | 0.0521 | 0.1630 | 0.3291 | 0.0000 | 0.976 |
| 26 | 8.92 | 0.0457 | 0.1254 | 0.2488 | 0.0000 | 1.27 |
| 27 | 8.94 | 0.1070 | 0.3092 | 0.6166 | 0.0000 | 0.515 |
| 28 | 9.60 | 0.0902 | 0.2468 | 0.4897 | 0.0000 | 0.645 |
| 29 | 10.85 | 0.0590 | 0.1395 | 0.2707 | 0.0000 | 1.14 |
| 30 | 11.20 | 0.0333 | 0.0782 | 0.1517 | 0.0000 | 2.03 |

Over the whole mesh at 300 K, with the branches numbered by frequency and the means weighted by heat capacity:

| Branch | Mean THz | Heat capacity (kJ/(m³ K)) | Mean speed (km/s) | Mean width (THz) | Particle conductivity (mW/(m K)) |
| --- | --- | --- | --- | --- | --- |
| 1 | 0.71 | 46.1 | 0.738 | 0.0891 | 67.3 |
| 2 | 0.95 | 46.1 | 0.611 | 0.0465 | 73.4 |
| 3 | 1.09 | 46.1 | 0.654 | 0.0555 | 80.6 |
| 4 | 1.23 | 46.1 | 0.519 | 0.0521 | 36.4 |
| 5 | 1.36 | 46.0 | 0.491 | 0.0868 | 28.3 |
| 6 | 1.51 | 46.0 | 0.533 | 0.0762 | 14.7 |
| 7 | 1.62 | 46.0 | 0.607 | 0.1043 | 13.4 |
| 8 | 1.77 | 45.9 | 0.586 | 0.0995 | 12.4 |
| 9 | 1.90 | 45.9 | 0.606 | 0.0732 | 15.5 |
| 10 | 2.01 | 45.8 | 0.627 | 0.1073 | 12.0 |
| 11 | 2.22 | 45.7 | 0.607 | 0.1173 | 13.0 |
| 12 | 2.37 | 45.7 | 0.566 | 0.2086 | 8.3 |
| 13 | 2.65 | 45.5 | 0.867 | 0.1741 | 22.3 |
| 14 | 2.81 | 45.4 | 0.717 | 0.1618 | 13.1 |
| 15 | 3.03 | 45.3 | 0.679 | 0.2336 | 20.7 |
| 16 | 3.29 | 45.2 | 0.681 | 0.2713 | 11.4 |
| 17 | 4.30 | 44.4 | 0.985 | 0.1378 | 58.0 |
| 18 | 4.70 | 44.1 | 0.511 | 0.1879 | 5.4 |
| 19 | 5.47 | 43.4 | 0.598 | 0.2113 | 6.1 |
| 20 | 5.73 | 43.1 | 0.291 | 0.0507 | 6.6 |
| 21 | 5.77 | 43.1 | 0.343 | 0.0568 | 7.1 |
| 22 | 5.93 | 42.9 | 0.248 | 0.1014 | 2.5 |
| 23 | 6.08 | 42.7 | 0.433 | 0.0483 | 14.0 |
| 24 | 6.15 | 42.7 | 0.360 | 0.0899 | 8.9 |
| 25 | 8.06 | 40.3 | 0.483 | 0.2008 | 3.3 |
| 26 | 8.59 | 39.6 | 0.831 | 0.1955 | 9.2 |
| 27 | 9.25 | 38.6 | 0.695 | 0.1542 | 8.0 |
| 28 | 9.57 | 38.2 | 0.547 | 0.1429 | 5.4 |
| 29 | 10.86 | 36.2 | 0.470 | 0.1663 | 3.0 |
| 30 | 11.04 | 35.9 | 0.368 | 0.1424 | 2.3 |

The heat capacity comes to 1.31 MJ/(m³ K), and the last column to 0.583 W/(m K). The mean mode moves at 0.58 km/s and has a width of 0.13 THz, against a mean spacing between branches of 11.19/30 = 0.37 THz. Weighted by the particle conductivity, the median speed is 1.60 km/s, the median lifetime 3.2 ps and the median mean free path 4.5 nm.

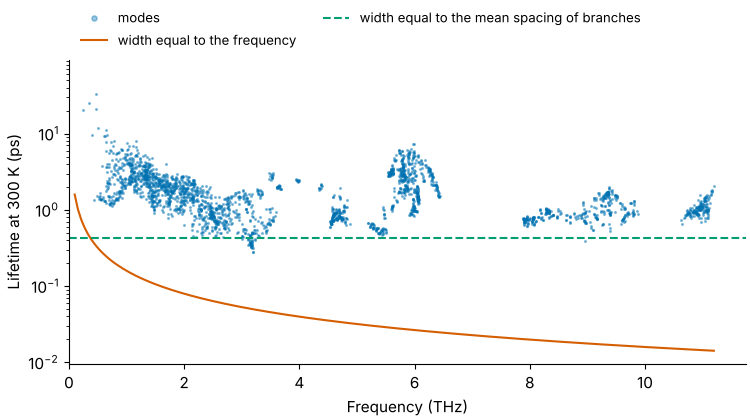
The lifetimes at 300 K of 2,500 modes of S306, picked at random from the mesh's distinct wave vectors. Modes below the dashed line overlap their neighbours, as do some above it where branches crowd. Below the solid line a mode would hardly oscillate, and none of those drawn lies there.

#### The conductivity

Conductivities are in W/(m K). x, y and z are the Cartesian axes in which the conventional cell's unit vectors are a = (1.000, 0.000, 0.000), b = (0.000, 1.000, 0.000), c = (−0.047, 0.000, 0.999).

| T (K) | xx | yy | zz | yz | xz | xy | Mean as particles | Mean between branches | Mean in total | Width ÷ frequency, capped at 100%, mean by heat capacity |
| --- | --- | --- | --- | --- | --- | --- | --- | --- | --- | --- |
| 50 | 1.663 | 4.890 | 1.965 | 0.000 | −0.237 | 0.000 | 2.813 | 0.026 | 2.839 | 0.9% |
| 100 | 0.799 | 3.070 | 1.024 | 0.000 | −0.110 | 0.000 | 1.578 | 0.053 | 1.631 | 1.7% |
| 150 | 0.546 | 2.253 | 0.742 | 0.000 | −0.074 | 0.000 | 1.110 | 0.071 | 1.181 | 2.3% |
| 200 | 0.426 | 1.786 | 0.602 | 0.000 | −0.057 | 0.000 | 0.854 | 0.084 | 0.938 | 3.0% |
| 300 | 0.311 | 1.279 | 0.461 | 0.000 | −0.040 | 0.000 | 0.583 | 0.101 | 0.684 | 4.4% |
| 400 | 0.257 | 1.013 | 0.391 | 0.000 | −0.031 | 0.000 | 0.441 | 0.112 | 0.554 | 5.8% |
| 500 | 0.227 | 0.850 | 0.350 | 0.000 | −0.026 | 0.000 | 0.355 | 0.121 | 0.476 | 7.3% |
| 600 | 0.209 | 0.741 | 0.323 | 0.000 | −0.022 | 0.000 | 0.296 | 0.128 | 0.424 | 8.7% |
| 750 | 0.192 | 0.632 | 0.298 | 0.000 | −0.019 | 0.000 | 0.238 | 0.136 | 0.374 | 10.8% |
| 900 | 0.183 | 0.560 | 0.281 | 0.000 | −0.016 | 0.000 | 0.198 | 0.143 | 0.341 | 13.0% |

At 300 K the principal values are 0.301, 0.471 and 1.28, and the terms between branches give 15% of the mean. From 300 to 600 K the mean goes as T to the power −0.69, where particles with a classical heat capacity would give −1. The value at 50 K hangs on few modes, and is the least sure.

With the heat capacity C, the mean conductivity gives the diffusivity κ/C, which sets how fast a change of temperature spreads, and the effusivity √(κC), which sets how much heat a surface takes up.

| T (K) | κ (W/(m K)) | C (MJ/(m³ K)) | Diffusivity (mm²/s) | Effusivity (W √s/(m² K)) |
| --- | --- | --- | --- | --- |
| 100 | 1.63 | 0.959 | 1.70 | 1250 |
| 300 | 0.684 | 1.31 | 0.523 | 950 |
| 600 | 0.424 | 1.37 | 0.311 | 760 |

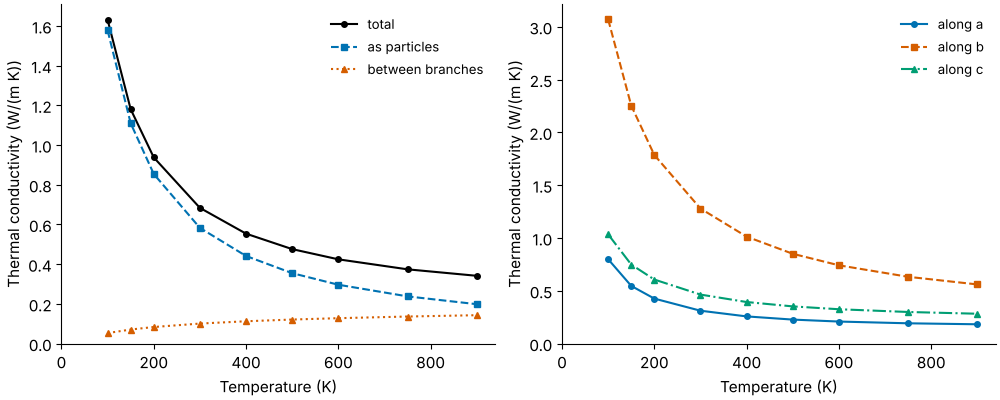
The lattice's thermal conductivity of S306, from the first run (on a mesh, with Lorentzian lines), as the mean over directions with its two parts (left), and in total along the conventional cell's axes (right).

#### Which phonons carry it

| Frequency (THz) | Particle conductivity at 300 K (mW/(m K)) |
| --- | --- |
| 0.00 to 0.56 | 98.3 |
| 0.56 to 1.12 | 137.7 |
| 1.12 to 1.68 | 84.5 |
| 1.68 to 2.24 | 48.0 |
| 2.24 to 2.80 | 32.9 |
| 2.80 to 3.36 | 38.8 |
| 3.36 to 3.92 | 12.3 |
| 3.92 to 4.48 | 47.3 |
| 4.48 to 5.04 | 6.5 |
| 5.04 to 5.60 | 4.2 |
| 5.60 to 6.16 | 32.1 |
| 6.16 to 6.72 | 9.0 |
| 6.72 to 7.28 | 0.0 |
| 7.28 to 7.84 | 0.0 |
| 7.84 to 8.40 | 5.7 |
| 8.40 to 8.96 | 6.3 |
| 8.96 to 9.52 | 10.2 |
| 9.52 to 10.08 | 3.7 |
| 10.08 to 10.64 | 0.0 |
| 10.64 to 11.20 | 5.3 |

| Mean free path up to (nm) | Share of the particle conductivity |
| --- | --- |
| 0.24 | 0.4% |
| 0.48 | 2.6% |
| 0.96 | 11.3% |
| 1.9 | 25.6% |
| 3.9 | 43.8% |
| 7.7 | 66.6% |
| 15 | 75.7% |
| 31 | 82.6% |
| 62 | 91.2% |

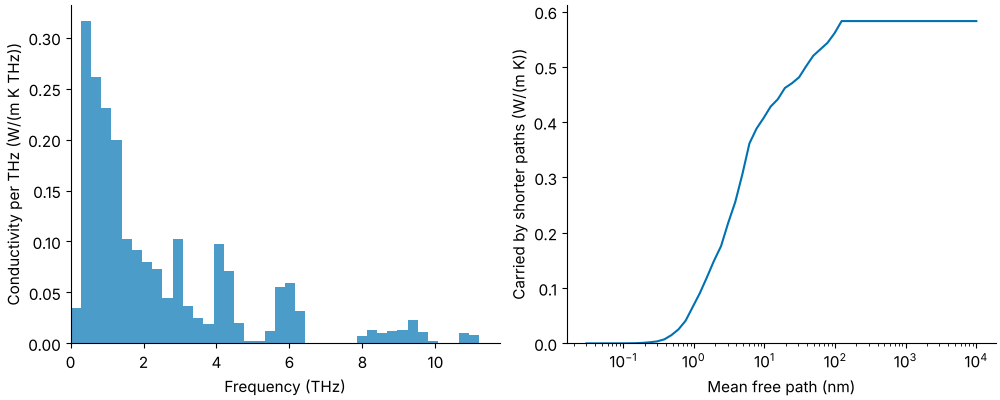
Which phonons of S306 carry the particle part of the conductivity at 300 K, by frequency (left) and accumulated over mean free path (right). Half of it comes from under 1.4 THz, and half from paths shorter than 4.5 nm.

Walls a distance L apart add a rate of about v/L to each mode. This is the mean conductivity with them, taking the terms between branches as unchanged, beside that of an isotopically pure crystal.

| T (K) | Large crystal | L = 10 nm | L = 30 nm | L = 100 nm | L = 1,000 nm | No isotopes |
| --- | --- | --- | --- | --- | --- | --- |
| 100 | 1.63 | 0.662 | 0.962 | 1.25 | 1.55 | 1.65 |
| 300 | 0.684 | 0.459 | 0.551 | 0.620 | 0.675 | 0.688 |
| 600 | 0.424 | 0.343 | 0.380 | 0.406 | 0.422 | 0.426 |

#### Convergence

At 300 K, as means over directions in W/(m K):

| Run | Wave vectors | Range of the constants (Å) | As particles | Between branches | Total |
| --- | --- | --- | --- | --- | --- |
| Main | 896 | 6.59 | 0.583 | 0.101 | 0.684 |
| Coarser mesh | 390 | 6.59 | 0.529 | 0.105 | 0.634 |
| Coarser mesh and shorter range | 390 | 5.55 | 0.570 | 0.103 | 0.673 |

The runs' differences give an error bar on the mean at 300 K. Where the finer mesh gives more, what a mesh misses is taken to go as its spacing.

| Source | Arithmetic | Change (W/(m K)) |
| --- | --- | --- |
| Mesh, carried on to an endless one | (0.684 − 0.634)/(∛(896/390) − 1) | 0.156 |
| Range of the constants | 0.673 − 0.634 | 0.039 |

The root of the sum of their squares is 0.161 W/(m K).

A finite mesh misses the longest sound waves, and relaxation times treat collisions that keep the crystal momentum as if they resisted the flow. Both tend to make the value too low, and leaving out four-phonon scattering and defects makes it too high.

### The polymorph's values

At 300 K the mean is 0.68 ± 0.16 W/(m K). That bar is the mean's alone, and covers the mesh and the range of the third-order constants, but those constants weren't tested against DFT for S306. It doesn't cover the harmonic supercell's size, four-phonon scattering, the shift of frequencies with temperature or defects, which may matter more.

At 300 K S306 conducts 0.311, 1.28 and 0.464 W/(m K) along its conventional axes a, b and c. Half of its particle part comes from mean free paths under 4.5 nm, and grains of 30 nm would bring the mean down to 0.551 W/(m K).

In S306 43% of the rms force at 600 K isn't harmonic, so its values at that temperature and above are rough. No separate long-range electric term is added to the phonons, so the splitting of longitudinal from transverse optical modes is missing at Γ and rough near it. The values are for a perfect crystal, and assume that the phase survives at each temperature.



## Inelastic neutron scattering of polymorph S306

The phonons here are calculated in the learned interatomic potential that was used for the structure search.

A neutron that creates a phonon loses that phonon's energy, so the scattering at each momentum transfer Q maps the spectrum. For one mode of angular frequency ω and eigenvector e, the strength is |Σ b·exp(−Q·U·Q/2)·(Q·e)/√m|²·(n + 1)·ħ/(2ω). Σ runs over the primitive cell's N atoms, b is the natural element's coherent scattering length in pymatgen's table, U the atom's mean square displacement, m its mass and n the mode's occupation. The dynamical matrix is taken at Q with the atoms' positions in its phases, so e already holds the phase factor through which the atoms interfere. S(Q, E) is the sum of the strengths in an energy bin, averaged over the directions of Q, and divided by N and by the bin's width. Modes under 0.1 THz are left out.

### Polymorph S306

The phonons are the learned potential's, from a supercell of 160 atoms. In each of 40 shells of Q, 0.25 1/Å thick, 100 vectors were drawn at random. The table gives S(Q, E) in thousandths of fm² per meV and atom, averaged over ranges of Q in 1/Å. Empty rows are skipped. Below the optical modes the scattering comes from few of the vectors, and is the least sure. Warming fills the low modes, but its thermal factor also weakens every one-phonon line, so the warm spectrum can lie under the cold one at high energies.

| Energy (meV) | 20 K, Q 0 to 2 | 20 K, Q 2 to 4 | 20 K, Q 4 to 6 | 20 K, Q 6 to 8 | 20 K, Q 8 to 10 | 300 K, Q 2 to 10 |
| --- | --- | --- | --- | --- | --- | --- |
| 0.0 to 1.2 | 0.1 | 6.3 | 10.7 | 18.1 | 68.4 | 109.5 |
| 1.2 to 2.4 | 1.9 | 48.1 | 73.3 | 138.6 | 182.9 | 385.9 |
| 2.4 to 3.6 | 5.7 | 82.0 | 207.1 | 342.1 | 547.2 | 762.2 |
| 3.6 to 4.8 | 7.6 | 80.6 | 204.7 | 380.0 | 553.5 | 634.6 |
| 4.8 to 6.0 | 7.9 | 77.8 | 191.5 | 350.3 | 503.9 | 484.2 |
| 6.0 to 7.2 | 6.4 | 55.9 | 146.4 | 252.6 | 355.5 | 329.8 |
| 7.2 to 8.4 | 4.7 | 39.3 | 97.6 | 183.4 | 259.1 | 220.8 |
| 8.4 to 9.6 | 4.1 | 38.1 | 93.8 | 186.1 | 267.9 | 214.5 |
| 9.6 to 10.8 | 3.5 | 35.8 | 93.5 | 157.4 | 243.6 | 190.7 |
| 10.8 to 12.0 | 2.5 | 26.5 | 70.1 | 118.7 | 168.4 | 142.2 |
| 12.0 to 13.2 | 3.2 | 33.5 | 76.6 | 147.9 | 231.8 | 171.3 |
| 13.2 to 14.4 | 1.3 | 11.4 | 30.9 | 51.5 | 82.3 | 60.6 |
| 14.4 to 15.6 | 0.6 | 9.4 | 17.3 | 27.9 | 48.9 | 35.6 |
| 15.6 to 16.8 | 0.1 | 2.0 | 3.4 | 8.1 | 12.8 | 8.7 |
| 16.8 to 18.0 | 0.1 | 1.9 | 3.5 | 6.5 | 10.1 | 7.0 |
| 18.0 to 19.2 | 1.1 | 12.7 | 32.8 | 65.2 | 90.9 | 53.8 |
| 19.2 to 20.4 | 1.2 | 12.3 | 31.5 | 55.7 | 85.4 | 48.4 |
| 20.4 to 21.7 | 0.1 | 0.5 | 1.7 | 3.0 | 3.3 | 2.0 |
| 21.7 to 22.9 | 0.9 | 9.1 | 21.4 | 40.8 | 57.5 | 30.0 |
| 22.9 to 24.1 | 4.0 | 20.0 | 48.7 | 93.9 | 157.4 | 57.3 |
| 24.1 to 25.3 | 5.8 | 26.8 | 79.2 | 139.1 | 217.8 | 86.3 |
| 25.3 to 26.5 | 1.1 | 6.3 | 18.3 | 25.8 | 47.1 | 14.2 |
| 26.5 to 27.7 | 0.1 | 0.6 | 2.9 | 2.7 | 5.1 | 1.7 |
| 32.5 to 33.7 | 1.0 | 5.1 | 14.9 | 27.6 | 41.7 | 18.9 |
| 33.7 to 34.9 | 0.7 | 3.6 | 10.1 | 18.4 | 29.4 | 12.9 |
| 34.9 to 36.1 | 0.3 | 1.6 | 4.0 | 8.8 | 11.3 | 5.4 |
| 36.1 to 37.3 | 0.5 | 2.4 | 6.7 | 13.8 | 19.9 | 8.9 |
| 37.3 to 38.5 | 0.7 | 3.9 | 10.8 | 22.3 | 33.3 | 14.1 |
| 38.5 to 39.7 | 1.2 | 4.5 | 13.8 | 25.5 | 41.7 | 16.4 |
| 39.7 to 40.9 | 0.7 | 3.1 | 8.0 | 17.7 | 20.9 | 9.8 |
| 40.9 to 42.1 | 0.0 | 0.0 | 0.0 | 0.0 | 0.3 | 0.0 |
| 43.3 to 44.5 | 0.3 | 0.7 | 2.5 | 4.9 | 7.5 | 3.0 |
| 44.5 to 45.7 | 1.9 | 6.2 | 18.4 | 34.9 | 53.4 | 21.2 |
| 45.7 to 46.9 | 0.5 | 2.4 | 6.4 | 11.0 | 16.6 | 6.9 |

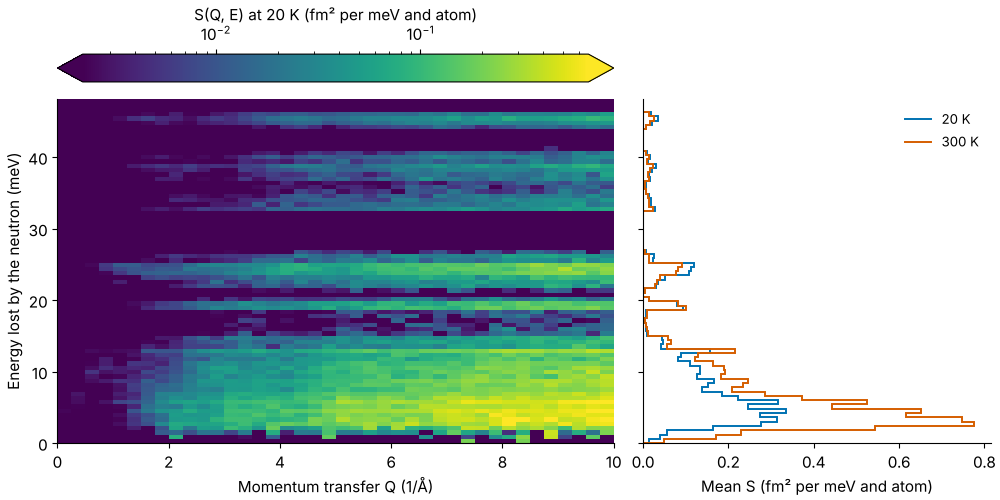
The coherent one-phonon scattering by a powder of S306 at 20 K (left, on a logarithmic scale), and its mean over Q from 2 to 10 1/Å at two temperatures (right). The speckle comes from sampling 100 vectors in each shell of Q.

These are the peaks of the mean spectrum at 20 K. A peak is a bin, 0.60 meV wide, that stands over three combined standard errors above the dip between it and any higher one. The search starts after the first bin that lies wholly above 0.1 THz, and at most the ten highest are listed.

| Energy (meV) | THz | S (fm² per meV and atom) | Standard error of S over ten batches of directions |
| --- | --- | --- | --- |
| 4.5 | 1.09 | 0.3347 | ±0.0086 |
| 5.7 | 1.38 | 0.3163 | ±0.0074 |
| 8.7 | 2.11 | 0.1658 | ±0.0041 |
| 12.9 | 3.13 | 0.1569 | ±0.0043 |
| 18.9 | 4.58 | 0.0939 | ±0.0037 |
| 25.0 | 6.04 | 0.1182 | ±0.0039 |
| 32.8 | 7.93 | 0.0273 | ±0.0013 |
| 38.8 | 9.38 | 0.0312 | ±0.0012 |
| 40.0 | 9.67 | 0.0161 | ±0.0006 |
| 45.4 | 10.98 | 0.0354 | ±0.0011 |

### Limits

As a test, six supercells were drawn from the harmonic phonons' own distribution of displacements, with zero-point motion. This is the rms force that the harmonic constants miss in them, as a share of the whole, at the first of 100, 300 and 600 K where it passes 40%. A large share need not shift an element's mean frequency much.

| T (K) | All atoms of S306 | Al | As | Sn | Cs |
| --- | --- | --- | --- | --- | --- |
| 600 | 43% | 33% | 43% | 53% | 49% |

The bars cover the sampling alone. Incoherent scattering, absorption, scattering by several phonons and the modes' widths are left out, as is which Q and E an instrument can reach. In S306 43% of the rms force at 600 K isn't harmonic, so its values at that temperature and above are rough. No separate long-range electric term is added to the phonons, so the splitting of longitudinal from transverse optical modes is missing at Γ and rough near it.

## Powder patterns and thermal motion of polymorph S306

DFT here is VASP in r²SCAN+rVV10.

The phonons here are calculated in the learned interatomic potential that was used for the structure search.

A powder pattern is how a laboratory would recognise the phase. The lines' places follow from the cell by Bragg's law, λ = 2d sin θ, and their strengths from the structure factor F = Σ f·exp(−2π² g·U·g)·exp(2πi g·r), summed over the atoms. Here g is the reciprocal vector of length 1/d, r an atom's place, U its tensor of mean square displacements, and f its scattering strength. For X-rays f starts at the atomic number and falls with sin θ/λ, and for neutrons it's a fixed length, which doesn't grow with the atomic number. Both come from standard tables for neutral, natural atoms. The wavelength is set to λ = 1.5406 Å (copper Kα₁) throughout.

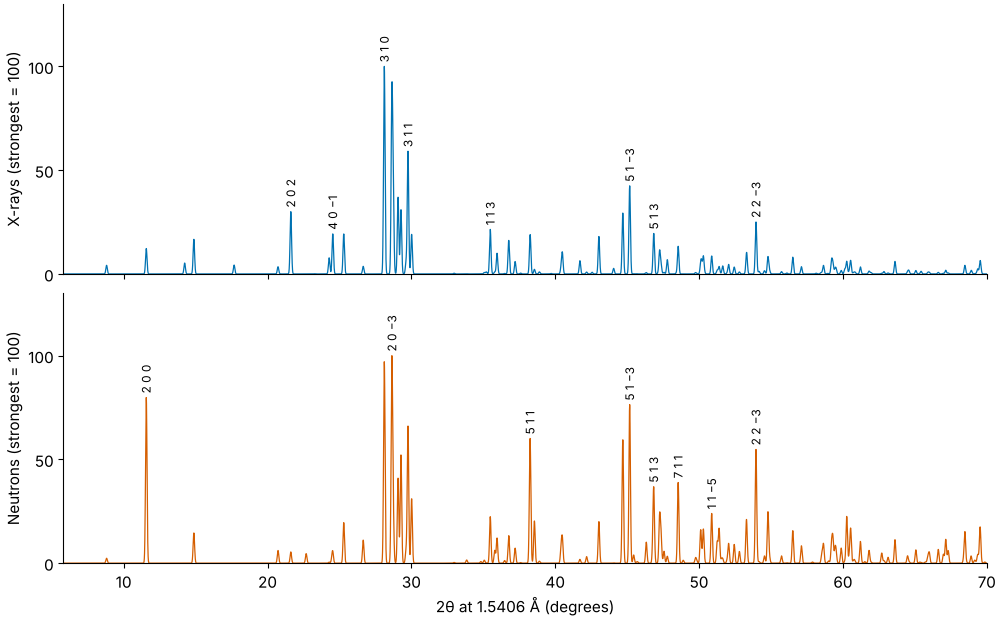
The calculated powder pattern of S306, for X-rays (top) and neutrons (bottom). Lines are given a full width of 0.12°, and some strong peaks are labelled, in the conventional cell of S306, by the reflection that adds the most at their top.

### Polymorph S306

DFT's static cell, in C2/m, has a = 15.127, b = 4.024 and c = 10.012 Å, with α = 90.0°, β = 93.2° and γ = 90.0°. The thermal strain comes from the learned potential's phonons in twelve strained cells. To first order it is the elastic compliance times Σ E·γ/V, where E is a mode's energy with its zero-point part, γ its Grüneisen tensor and V the volume. At 300 K that gives 1.13%, 0.68% and 0.25% along a, b and c. The cell then has a = 15.298, b = 4.052 and c = 10.037 Å, with α = 90.0°, β = 92.6° and γ = 90.0°, which is 2.1% larger in volume. The fractional coordinates are left as DFT's.

#### Thermal motion

An atom of mass m has U = Σ E·e·e*/(m·ω²), averaged over the mesh's wave vectors and summed over the branches, where E is a mode's energy with its zero-point part and e the atom's part of its eigenvector. These come from the learned potential's harmonic phonons, on a mesh of 20×10×8. A finite mesh misses a little of the longest waves' motion. At 300 K the distinct sites have the following, in Å², with B = 8π²U for the mean.

| Element and Wyckoff letter | x | y | z | Least U | Middle | Greatest | Mean U | B |
| --- | --- | --- | --- | --- | --- | --- | --- | --- |
| Al i | 0.7707 | 0.0000 | 0.1048 | 0.0096 | 0.0098 | 0.0143 | 0.0112 | 0.89 |
| As i | 0.7344 | 0.0000 | 0.3424 | 0.0093 | 0.0160 | 0.0329 | 0.0194 | 1.53 |
| As i | 0.6394 | 0.0000 | 0.9423 | 0.0091 | 0.0108 | 0.0148 | 0.0116 | 0.91 |
| Sn i | 0.6523 | 0.0000 | 0.5971 | 0.0159 | 0.0224 | 0.0435 | 0.0273 | 2.15 |
| Cs i | 0.9569 | 0.0000 | 0.7767 | 0.0195 | 0.0214 | 0.0348 | 0.0252 | 1.99 |

| T (K) | Mean U of Al | Mean U of As | Mean U of Sn | Mean U of Cs |
| --- | --- | --- | --- | --- |
| 0 | 0.0029 | 0.0022 | 0.0025 | 0.0026 |
| 100 | 0.0048 | 0.0056 | 0.0094 | 0.0087 |
| 200 | 0.0079 | 0.0105 | 0.0183 | 0.0169 |
| 300 | 0.0112 | 0.0155 | 0.0273 | 0.0252 |
| 400 | 0.0147 | 0.0205 | 0.0363 | 0.0336 |
| 600 | 0.0217 | 0.0307 | 0.0544 | 0.0503 |
| 900 | 0.0324 | 0.0459 | 0.0815 | 0.0754 |

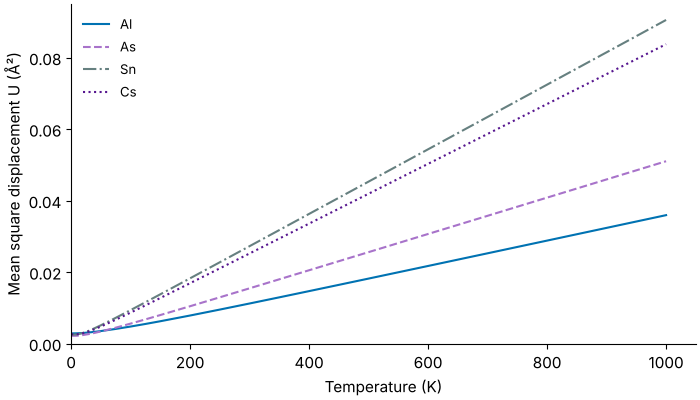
The harmonic mean square displacement along one direction in S306, averaged over directions and over each element's atoms. What remains at 0 K is zero-point motion.

#### The strongest X-ray line, worked through

For 3 1 0, d = 3.1710 Å, so 2θ = 28.12° and sin θ/λ = 0.1577 per Å. Each element's sum is over its atoms in the calculated cell of 10, and holds their phases and thermal factors.

| Element | f (electrons) | Sum, real part | Imaginary part |
| --- | --- | --- | --- |
| Al | 9.90 | −0.744 | 0.000 |
| As | 27.97 | 2.261 | 0.000 |
| Sn | 42.84 | 1.850 | 0.000 |
| Cs | 46.77 | 1.322 | 0.000 |

Adding f times each sum gives |F| = 197.0 electrons. The line's strength is |F|² times the number of equivalent reflections, 4, times the Lorentz and polarisation factor (1 + cos²2θ)/(sin²θ·cos θ) = 31.1. Neutrons have the same form without the factor 1 + cos²2θ.

#### Lines

From 2θ = 3.1° to 70°, 117 distinct reflections reach 1% of the strongest for X-rays or for neutrons. Reflections that overlap are listed apart.

| h k l | d (Å) | 2θ (°) | Equivalents | X-ray F (electrons) | X-ray strength (strongest = 100) | Neutron F (fm) | Neutron strength (strongest = 100) |
| --- | --- | --- | --- | --- | --- | --- | --- |
| 0 0 1 | 10.0263 | 8.81 | 2 | 17.3 | 4.2 | 2.2 | 2.4 |
| 2 0 0 | 7.6414 | 11.57 | 2 | 39.0 | 12.2 | 16.7 | 82.2 |
| 2 0 −1 | 6.2146 | 14.24 | 2 | 31.5 | 5.3 | 0.2 | 0.0 |
| 2 0 1 | 5.9491 | 14.88 | 2 | 58.8 | 16.7 | 9.1 | 15.0 |
| 0 0 2 | 5.0132 | 17.68 | 2 | 35.5 | 4.3 | 0.4 | 0.0 |
| 2 0 −2 | 4.2814 | 20.73 | 2 | 37.6 | 3.5 | 8.2 | 6.3 |
| 2 0 2 | 4.1073 | 21.62 | 2 | 115.7 | 30.0 | 8.0 | 5.6 |
| 1 1 0 | 3.9164 | 22.69 | 4 | 1.7 | 0.0 | 5.5 | 4.7 |
| 1 1 −1 | 3.6624 | 24.28 | 4 | 47.0 | 7.8 | 1.9 | 0.5 |
| 1 1 1 | 3.6337 | 24.48 | 4 | 5.5 | 0.1 | 3.9 | 2.0 |
| 4 0 −1 | 3.6252 | 24.54 | 2 | 105.8 | 19.2 | 8.6 | 5.0 |
| 4 0 1 | 3.5177 | 25.30 | 2 | 109.3 | 19.3 | 17.8 | 20.1 |
| 0 0 3 | 3.3421 | 26.65 | 2 | 50.3 | 3.7 | 14.1 | 11.4 |
| 3 1 0 | 3.1710 | 28.12 | 4 | 197.0 | 100.0 | 31.0 | 100.0 |
| 2 0 −3 | 3.1142 | 28.64 | 2 | 254.5 | 80.3 | 43.6 | 95.6 |
| 4 0 −2 | 3.1073 | 28.71 | 2 | 96.8 | 11.5 | 13.4 | 8.9 |
| 1 1 −2 | 3.1038 | 28.74 | 4 | 115.0 | 32.6 | 13.5 | 18.2 |
| 1 1 2 | 3.0690 | 29.07 | 4 | 124.1 | 36.9 | 20.8 | 42.2 |
| 3 1 −1 | 3.0482 | 29.28 | 4 | 114.3 | 30.9 | 23.6 | 53.7 |
| 2 0 3 | 3.0124 | 29.63 | 2 | 67.5 | 5.3 | 11.3 | 6.0 |
| 3 1 1 | 2.9992 | 29.76 | 4 | 160.7 | 58.9 | 26.9 | 67.8 |
| 4 0 2 | 2.9746 | 30.02 | 2 | 130.4 | 19.1 | 26.4 | 32.0 |
| 3 1 2 | 2.6464 | 33.84 | 4 | 6.7 | 0.1 | 4.6 | 1.6 |
| 1 1 −3 | 2.5569 | 35.07 | 4 | 20.6 | 0.7 | 4.6 | 1.5 |
| 1 1 3 | 2.5278 | 35.48 | 4 | 117.2 | 21.4 | 18.5 | 23.0 |
| 0 0 4 | 2.5066 | 35.79 | 2 | 36.6 | 1.0 | 13.8 | 6.3 |
| 6 0 −1 | 2.4958 | 35.95 | 2 | 114.6 | 10.0 | 19.4 | 12.4 |
| 4 0 3 | 2.4609 | 36.48 | 2 | 18.0 | 0.2 | 6.3 | 1.3 |
| 6 0 1 | 2.4425 | 36.77 | 2 | 148.2 | 15.8 | 20.2 | 12.9 |
| 2 0 −4 | 2.4143 | 37.21 | 2 | 92.3 | 6.0 | 15.5 | 7.5 |
| 5 1 1 | 2.3514 | 38.24 | 4 | 66.9 | 5.9 | 24.3 | 34.8 |
| 2 0 4 | 2.3504 | 38.26 | 2 | 141.7 | 13.3 | 30.9 | 28.0 |
| 3 1 −3 | 2.3334 | 38.55 | 4 | 41.3 | 2.2 | 19.0 | 20.9 |
| 6 0 2 | 2.2304 | 40.41 | 2 | 69.6 | 2.8 | 16.7 | 7.4 |
| 5 1 −2 | 2.2259 | 40.49 | 4 | 92.4 | 9.9 | 14.9 | 11.8 |
| 5 1 2 | 2.1635 | 41.72 | 4 | 76.5 | 6.4 | 6.1 | 1.9 |
| 4 0 −4 | 2.1407 | 42.18 | 2 | 41.1 | 0.9 | 11.5 | 3.2 |
| 1 1 4 | 2.1002 | 43.03 | 4 | 133.1 | 18.0 | 20.8 | 20.6 |
| 4 0 4 | 2.0536 | 44.06 | 2 | 74.6 | 2.7 | 2.4 | 0.1 |
| 0 2 0 | 2.0258 | 44.70 | 2 | 250.6 | 29.3 | 52.4 | 61.2 |
| 5 1 −3 | 2.0055 | 45.17 | 4 | 209.2 | 39.9 | 42.3 | 78.2 |
| 0 0 5 | 2.0053 | 45.18 | 2 | 74.1 | 2.5 | 4.5 | 0.4 |
| 3 1 −4 | 1.9939 | 45.45 | 4 | 9.9 | 0.1 | 9.7 | 4.0 |
| 2 2 0 | 1.9582 | 46.33 | 4 | 27.0 | 0.6 | 15.8 | 10.4 |
| 3 1 4 | 1.9400 | 46.79 | 4 | 24.5 | 0.5 | 12.8 | 6.8 |
| 5 1 3 | 1.9377 | 46.85 | 4 | 151.4 | 19.3 | 28.9 | 34.3 |
| 7 1 0 | 1.9220 | 47.25 | 4 | 114.8 | 10.9 | 23.6 | 22.5 |
| 2 0 5 | 1.9184 | 47.35 | 2 | 83.2 | 2.8 | 23.6 | 11.2 |
| 2 2 1 | 1.9177 | 47.37 | 4 | 41.9 | 1.4 | 8.2 | 2.7 |
| 8 0 0 | 1.9103 | 47.56 | 2 | 43.4 | 0.8 | 17.2 | 5.9 |
| 7 1 −1 | 1.9017 | 47.79 | 4 | 92.6 | 6.9 | 9.3 | 3.4 |
| 7 1 1 | 1.8739 | 48.55 | 4 | 131.0 | 13.3 | 32.2 | 40.0 |
| 8 0 1 | 1.8612 | 48.90 | 2 | 9.8 | 0.0 | 8.6 | 1.4 |
| 2 2 −2 | 1.8312 | 49.75 | 4 | 29.2 | 0.6 | 8.2 | 2.5 |
| 6 0 −4 | 1.8284 | 49.83 | 2 | 21.1 | 0.2 | 7.6 | 1.1 |
| 7 1 −2 | 1.8190 | 50.11 | 4 | 73.4 | 3.9 | 20.8 | 15.8 |
| 2 2 2 | 1.8169 | 50.17 | 4 | 82.0 | 4.8 | 6.7 | 1.7 |
| 8 0 −2 | 1.8126 | 50.30 | 2 | 153.5 | 8.4 | 30.4 | 16.8 |
| 1 1 −5 | 1.7934 | 50.88 | 4 | 111.4 | 8.6 | 26.2 | 24.6 |
| 5 1 −4 | 1.7809 | 51.26 | 4 | 51.8 | 1.8 | 17.2 | 10.4 |
| 1 1 5 | 1.7766 | 51.39 | 4 | 72.3 | 3.6 | 22.0 | 17.0 |
| 7 1 2 | 1.7712 | 51.56 | 4 | 18.6 | 0.2 | 7.3 | 1.9 |
| 4 2 −1 | 1.7684 | 51.64 | 4 | 75.1 | 3.8 | 7.4 | 1.9 |
| 8 0 2 | 1.7588 | 51.95 | 2 | 36.6 | 0.4 | 8.8 | 1.3 |
| 4 2 1 | 1.7555 | 52.05 | 4 | 83.0 | 4.5 | 16.7 | 9.7 |
| 4 0 5 | 1.7434 | 52.44 | 2 | 101.0 | 3.3 | 23.4 | 9.3 |
| 0 2 3 | 1.7324 | 52.80 | 4 | 38.8 | 1.0 | 13.1 | 5.8 |
| 5 1 4 | 1.7177 | 53.29 | 4 | 95.5 | 5.7 | 23.3 | 18.1 |
| 3 1 −5 | 1.7168 | 53.32 | 4 | 90.3 | 5.1 | 11.2 | 4.2 |
| 2 2 −3 | 1.6982 | 53.95 | 4 | 192.2 | 22.5 | 40.3 | 52.7 |
| 4 2 −2 | 1.6970 | 53.99 | 4 | 72.4 | 3.2 | 12.1 | 4.8 |
| 8 0 −3 | 1.6918 | 54.17 | 2 | 63.8 | 1.2 | 6.7 | 0.7 |
| 2 2 3 | 1.6811 | 54.54 | 4 | 51.3 | 1.6 | 10.6 | 3.6 |
| 4 2 2 | 1.6744 | 54.78 | 4 | 100.9 | 6.0 | 24.8 | 19.5 |
| 3 1 5 | 1.6737 | 54.81 | 4 | 65.1 | 2.5 | 14.2 | 6.4 |
| 0 0 6 | 1.6711 | 54.90 | 2 | 70.3 | 1.4 | 12.2 | 2.4 |
| 2 0 −6 | 1.6481 | 55.73 | 2 | 63.1 | 1.1 | 15.3 | 3.6 |
| 8 0 3 | 1.6271 | 56.51 | 2 | 171.5 | 8.1 | 32.7 | 16.1 |
| 6 0 −5 | 1.6114 | 57.11 | 2 | 114.2 | 3.5 | 24.1 | 8.6 |
| 0 2 4 | 1.5756 | 58.54 | 4 | 28.2 | 0.4 | 12.8 | 4.7 |
| 6 2 −1 | 1.5729 | 58.65 | 4 | 90.1 | 4.1 | 18.1 | 9.3 |
| 4 2 3 | 1.5641 | 59.01 | 4 | 14.4 | 0.1 | 6.2 | 1.1 |
| 6 2 1 | 1.5593 | 59.21 | 4 | 112.8 | 6.3 | 18.2 | 9.3 |
| 9 1 −1 | 1.5573 | 59.29 | 4 | 40.9 | 0.8 | 9.5 | 2.5 |
| 4 0 −6 | 1.5571 | 59.30 | 2 | 127.8 | 4.0 | 26.0 | 9.5 |
| 8 0 −4 | 1.5536 | 59.45 | 2 | 88.1 | 1.9 | 21.0 | 6.2 |
| 2 2 −4 | 1.5519 | 59.52 | 4 | 69.3 | 2.3 | 13.8 | 5.3 |
| 1 1 −6 | 1.5435 | 59.88 | 4 | 59.2 | 1.7 | 16.4 | 7.4 |
| 9 1 1 | 1.5376 | 60.13 | 4 | 69.4 | 2.3 | 5.4 | 0.8 |
| 2 2 4 | 1.5345 | 60.26 | 4 | 112.9 | 6.0 | 29.1 | 23.1 |
| 1 1 6 | 1.5306 | 60.43 | 4 | 48.9 | 1.1 | 10.7 | 3.1 |
| 10 0 0 | 1.5283 | 60.53 | 2 | 165.3 | 6.4 | 35.4 | 17.0 |
| 5 1 5 | 1.5225 | 60.79 | 4 | 31.8 | 0.5 | 6.9 | 1.3 |
| 9 1 −2 | 1.5129 | 61.21 | 4 | 86.0 | 3.4 | 20.1 | 10.8 |
| 6 2 2 | 1.4996 | 61.82 | 4 | 53.9 | 1.3 | 15.2 | 6.1 |
| 10 0 −2 | 1.4807 | 62.70 | 2 | 38.6 | 0.3 | 19.7 | 5.0 |
| 9 1 2 | 1.4774 | 62.85 | 4 | 51.7 | 1.2 | 6.9 | 1.2 |
| 4 2 −4 | 1.4714 | 63.14 | 4 | 32.9 | 0.5 | 10.6 | 2.9 |
| 3 1 6 | 1.4615 | 63.62 | 4 | 119.8 | 6.0 | 21.5 | 11.7 |
| 10 0 2 | 1.4437 | 64.49 | 2 | 66.4 | 0.9 | 17.0 | 3.6 |
| 4 2 4 | 1.4422 | 64.57 | 4 | 56.1 | 1.3 | 1.4 | 0.1 |
| 0 0 7 | 1.4323 | 65.07 | 2 | 91.0 | 1.7 | 23.2 | 6.6 |
| 0 2 5 | 1.4252 | 65.44 | 4 | 56.4 | 1.3 | 3.5 | 0.3 |
| 7 1 −5 | 1.4160 | 65.91 | 4 | 43.7 | 0.7 | 10.3 | 2.5 |
| 10 0 −3 | 1.4143 | 66.00 | 2 | 59.6 | 0.7 | 20.1 | 4.8 |
| 5 1 −6 | 1.4026 | 66.63 | 4 | 44.5 | 0.8 | 17.0 | 6.8 |
| 9 1 3 | 1.3959 | 66.98 | 4 | 26.4 | 0.3 | 13.6 | 4.3 |
| 2 2 5 | 1.3929 | 67.15 | 4 | 68.8 | 1.8 | 22.4 | 11.8 |
| 8 2 0 | 1.3899 | 67.32 | 4 | 36.1 | 0.5 | 16.3 | 6.2 |
| 8 2 1 | 1.3706 | 68.39 | 4 | 8.9 | 0.0 | 8.4 | 1.6 |
| 6 0 6 | 1.3691 | 68.48 | 2 | 151.8 | 4.1 | 36.6 | 15.2 |
| 4 0 −7 | 1.3616 | 68.91 | 2 | 85.9 | 1.3 | 17.8 | 3.6 |
| 6 2 −4 | 1.3573 | 69.15 | 4 | 13.6 | 0.1 | 7.8 | 1.4 |
| 9 1 −4 | 1.3538 | 69.36 | 4 | 77.7 | 2.1 | 12.2 | 3.3 |
| 8 0 5 | 1.3529 | 69.41 | 2 | 53.1 | 0.5 | 11.0 | 1.4 |
| 8 2 −2 | 1.3508 | 69.53 | 4 | 122.4 | 5.2 | 27.9 | 17.4 |
| 1 1 −7 | 1.3503 | 69.57 | 4 | 61.7 | 1.3 | 4.9 | 0.5 |

### Limits

As a test, six supercells were drawn from the harmonic phonons' own distribution of displacements, with zero-point motion. This is the rms force that the harmonic constants miss in them, as a share of the whole, at the first of 100, 300 and 600 K where it passes 40%. A large share need not shift an element's mean frequency much.

| T (K) | All atoms of S306 | Al | As | Sn | Cs |
| --- | --- | --- | --- | --- | --- |
| 600 | 43% | 33% | 43% | 53% | 49% |

Texture, absorption, anomalous scattering and diffuse scattering are left out. In S306 43% of the rms force at 600 K isn't harmonic, so its values at that temperature and above are rough. No separate long-range electric term is added to the phonons, so the splitting of longitudinal from transverse optical modes is missing at Γ and rough near it.

## Local structure and the atoms' vibrations of polymorph S306

The phonons here are calculated in the learned interatomic potential that was used for the structure search.

Total scattering and X-ray absorption fine structure see distances between atoms, blurred by vibration. Neighbours tend to move together, so the blur is less than their separate motions would give. For two atoms joined by the unit vector d, the mean square relative displacement is σ² = d·U₁·d + d·U₂·d − 2⟨(d·u₁)(d·u₂)⟩, where U is an atom's own mean square displacement and the last term is summed over all the phonons with their phases.

### Polymorph S306

The phonons are the learned potential's, from a supercell of 160 atoms and a mesh of 20×10×8 wave vectors. Distances are those of its static structure, with no thermal expansion.

#### Near contacts

Each row is a set of contacts that symmetry makes equal, in the first shell of its two elements. Two elements are listed if their shortest distance is within 1.25 times the larger of their nearest-neighbour distances. A shell ends at the widest gap in their distances that begins within 1.35 times the shortest. σ² is in Å². The last column is the share of the two atoms' separate motion at 300 K that their moving together removes.

| Pair | Length (Å) | In the primitive cell | σ² at 20 K | σ² at 100 K | σ² at 200 K | σ² at 300 K | σ² at 450 K | σ² at 600 K | Correlation |
| --- | --- | --- | --- | --- | --- | --- | --- | --- | --- |
| Al–Al | 2.951 | 2 | 0.0042 | 0.0048 | 0.0065 | 0.0087 | 0.0123 | 0.0160 | 55% |
| Al–As | 2.469 | 2 | 0.0027 | 0.0029 | 0.0036 | 0.0047 | 0.0065 | 0.0084 | 77% |
| Al–As | 2.481 | 4 | 0.0029 | 0.0031 | 0.0039 | 0.0051 | 0.0071 | 0.0092 | 76% |
| Al–As | 2.499 | 2 | 0.0030 | 0.0033 | 0.0043 | 0.0057 | 0.0081 | 0.0105 | 75% |
| Cs–Al | 4.160 | 4 | 0.0053 | 0.0103 | 0.0184 | 0.0268 | 0.0398 | 0.0528 | 26% |
| Cs–Al | 4.197 | 2 | 0.0054 | 0.0107 | 0.0191 | 0.0280 | 0.0415 | 0.0551 | 21% |
| Cs–Al | 4.413 | 2 | 0.0058 | 0.0129 | 0.0236 | 0.0347 | 0.0516 | 0.0686 | 19% |
| Sn–As | 2.676 | 4 | 0.0019 | 0.0022 | 0.0033 | 0.0045 | 0.0066 | 0.0086 | 90% |
| Sn–As | 2.872 | 2 | 0.0031 | 0.0060 | 0.0108 | 0.0159 | 0.0235 | 0.0313 | 63% |
| Sn–As | 3.481 | 2 | 0.0071 | 0.0210 | 0.0408 | 0.0608 | 0.0910 | 0.1213 | −9% |
| Cs–As | 3.665 | 4 | 0.0045 | 0.0107 | 0.0202 | 0.0299 | 0.0446 | 0.0593 | 39% |
| Cs–As | 3.697 | 4 | 0.0039 | 0.0084 | 0.0157 | 0.0232 | 0.0346 | 0.0460 | 30% |
| Cs–As | 3.768 | 4 | 0.0048 | 0.0113 | 0.0215 | 0.0319 | 0.0475 | 0.0633 | 25% |
| Cs–Sn | 4.027 | 4 | 0.0043 | 0.0107 | 0.0205 | 0.0305 | 0.0456 | 0.0607 | 31% |
| Cs–Sn | 4.475 | 4 | 0.0071 | 0.0237 | 0.0465 | 0.0694 | 0.1039 | 0.1385 | 0% |
| Cs–Sn | 4.856 | 2 | 0.0047 | 0.0126 | 0.0242 | 0.0361 | 0.0540 | 0.0719 | 26% |
| Cs–Cs | 3.989 | 2 | 0.0041 | 0.0099 | 0.0189 | 0.0281 | 0.0420 | 0.0559 | 28% |
| Cs–Cs | 4.565 | 1 | 0.0058 | 0.0171 | 0.0332 | 0.0496 | 0.0742 | 0.0988 | 25% |

Where a shell is narrow, a measurement sees its thermal σ² and the static variance of its lengths added together. By kind, and split at any gap of over 0.2 Å, these are:

| Pair | Contacts in the primitive cell | Mean length (Å) | Static variance (Å²) | Thermal σ² at 20 K (Å²) | At 300 K | Range of lengths (Å) | Range of σ² at 300 K |
| --- | --- | --- | --- | --- | --- | --- | --- |
| Al–Al | 2 | 2.951 | 0.0000 | 0.0042 | 0.0087 | 2.951 to 2.951 | 0.0087 to 0.0087 |
| Al–As | 8 | 2.482 | 0.0001 | 0.0029 | 0.0052 | 2.469 to 2.499 | 0.0047 to 0.0057 |
| Cs–Al from 4.16 Å | 6 | 4.172 | 0.0003 | 0.0053 | 0.0272 | 4.160 to 4.197 | 0.0268 to 0.0280 |
| Cs–Al from 4.41 Å | 2 | 4.413 | 0.0000 | 0.0058 | 0.0347 | 4.413 to 4.413 | 0.0347 to 0.0347 |
| Sn–As from 2.68 Å | 6 | 2.741 | 0.0085 | 0.0023 | 0.0083 | 2.676 to 2.872 | 0.0045 to 0.0159 |
| Sn–As from 3.48 Å | 2 | 3.481 | 0.0000 | 0.0071 | 0.0608 | 3.481 to 3.481 | 0.0608 to 0.0608 |
| Cs–As | 12 | 3.710 | 0.0019 | 0.0044 | 0.0283 | 3.665 to 3.768 | 0.0232 to 0.0319 |
| Cs–Sn from 4.03 Å | 4 | 4.027 | 0.0000 | 0.0043 | 0.0305 | 4.027 to 4.027 | 0.0305 to 0.0305 |
| Cs–Sn from 4.47 Å | 4 | 4.475 | 0.0000 | 0.0071 | 0.0694 | 4.475 to 4.475 | 0.0694 to 0.0694 |
| Cs–Sn from 4.86 Å | 2 | 4.856 | 0.0000 | 0.0047 | 0.0361 | 4.856 to 4.856 | 0.0361 to 0.0361 |
| Cs–Cs from 3.99 Å | 2 | 3.989 | 0.0000 | 0.0041 | 0.0281 | 3.989 to 3.989 | 0.0281 to 0.0281 |
| Cs–Cs from 4.57 Å | 1 | 4.565 | 0.0000 | 0.0058 | 0.0496 | 4.565 to 4.565 | 0.0496 to 0.0496 |

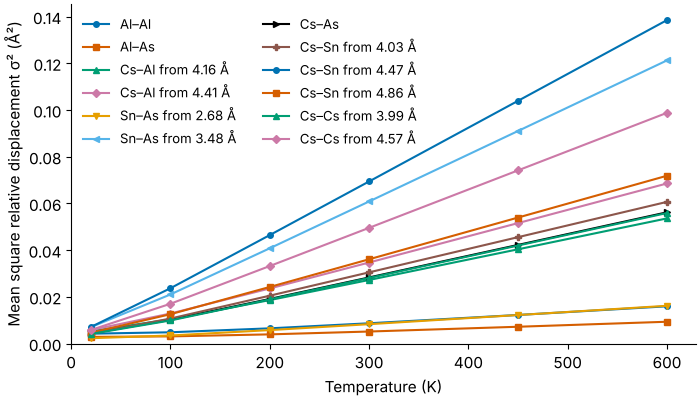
The mean σ² of each kind of near contact in S306. A stiff bond has a small value that rises slowly.

#### Pair distribution

Every pair within 13.5 Å adds a Gaussian of variance σ² at its distance. With ρᵢⱼ(r) the pairs of two elements per Å and per atom, each counted from both of its atoms, ρ the atoms per Å³ and w an element's weight, G(r) = Σ wᵢ·wⱼ·ρᵢⱼ(r)/(⟨w⟩²·r) − 4πr·ρ. Here ρ = 1/29.870. For X-rays w is taken as the atomic number, and for neutrons it is the natural element's scattering length in pymatgen's table. At 300 K, in 1/Å²:

| r (Å) | X-rays | neutrons |
| --- | --- | --- |
| 1.20 | −0.50 | −0.50 |
| 1.30 | −0.55 | −0.55 |
| 1.40 | −0.59 | −0.59 |
| 1.50 | −0.63 | −0.63 |
| 1.60 | −0.67 | −0.67 |
| 1.70 | −0.72 | −0.72 |
| 1.80 | −0.76 | −0.76 |
| 1.90 | −0.80 | −0.80 |
| 2.00 | −0.84 | −0.84 |
| 2.10 | −0.88 | −0.88 |
| 2.20 | −0.92 | −0.92 |
| 2.30 | −0.92 | −0.86 |
| 2.40 | −0.40 | 0.36 |
| 2.50 | 0.11 | 1.46 |
| 2.60 | 0.42 | 0.85 |
| 2.70 | 1.12 | 1.25 |
| 2.80 | −0.30 | −0.21 |
| 2.90 | −0.61 | −0.46 |
| 3.00 | −0.85 | −0.71 |
| 3.10 | −1.11 | −1.06 |
| 3.20 | −1.16 | −1.15 |
| 3.30 | −1.05 | −1.05 |
| 3.40 | −0.69 | −0.71 |
| 3.50 | 0.01 | −0.05 |
| 3.60 | 0.92 | 0.78 |
| 3.70 | 1.58 | 1.33 |
| 3.80 | 1.89 | 1.55 |
| 3.90 | 2.37 | 2.16 |
| 4.00 | 2.89 | 2.91 |
| 4.10 | 2.38 | 2.25 |
| 4.20 | 1.21 | 0.92 |
| 4.30 | 0.18 | −0.10 |
| 4.40 | −0.42 | −0.69 |
| 4.50 | −0.58 | −0.82 |
| 4.60 | −0.45 | −0.56 |
| 4.70 | −0.27 | −0.25 |
| 4.80 | −0.23 | −0.20 |
| 4.90 | −0.35 | −0.34 |
| 5.00 | −0.58 | −0.60 |
| 5.10 | −0.83 | −0.89 |
| 5.20 | −1.03 | −1.06 |
| 5.30 | −1.21 | −1.21 |
| 5.40 | −1.41 | −1.40 |
| 5.50 | −1.52 | −1.51 |
| 5.60 | −1.40 | −1.33 |
| 5.70 | −1.01 | −0.79 |
| 5.80 | −0.58 | −0.19 |
| 5.90 | −0.37 | 0.00 |
| 6.00 | −0.30 | −0.05 |
| 6.10 | −0.05 | 0.12 |
| 6.20 | 0.29 | 0.32 |
| 6.30 | 0.48 | 0.29 |
| 6.40 | 0.59 | 0.26 |
| 6.50 | 0.83 | 0.44 |
| 6.60 | 1.20 | 0.80 |
| 6.70 | 1.52 | 1.09 |
| 6.80 | 1.63 | 1.19 |
| 6.90 | 1.42 | 0.98 |
| 7.00 | 0.91 | 0.47 |
| 7.10 | 0.33 | −0.03 |
| 7.20 | −0.11 | −0.19 |
| 7.30 | −0.34 | −0.08 |
| 7.40 | −0.31 | 0.20 |
| 7.50 | 0.00 | 0.55 |
| 7.60 | 0.39 | 0.80 |
| 7.70 | 0.57 | 0.75 |
| 7.80 | 0.41 | 0.37 |
| 7.90 | 0.09 | −0.04 |
| 8.00 | −0.18 | −0.31 |

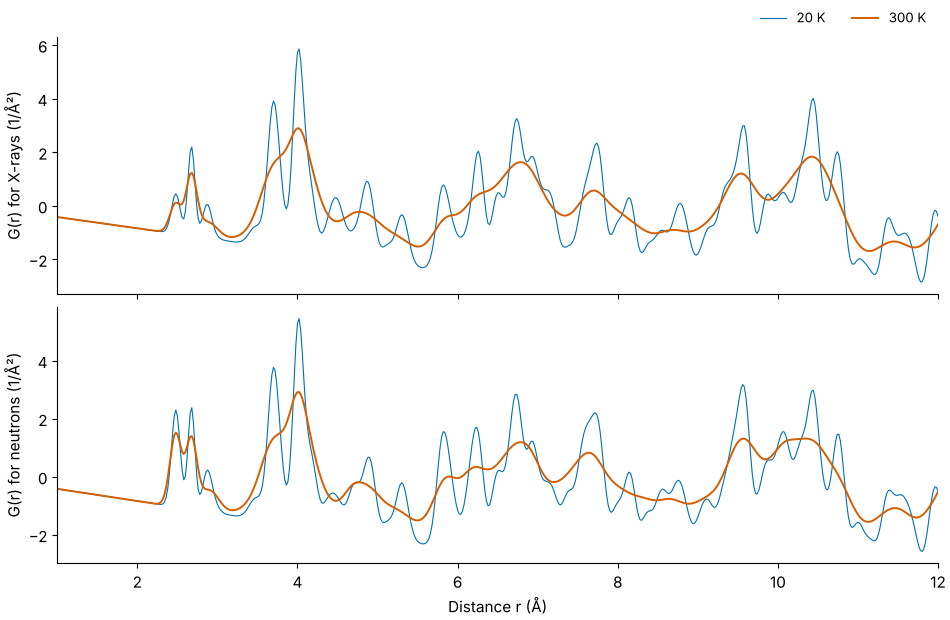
The reduced pair distribution function of S306 at 20 and 300 K, weighted for X-rays and for neutrons. The peaks' widths come from harmonic vibration alone, with no instrument's blur.

#### Kinetic energies and isotopes

An atom's kinetic energy K is half of its share of every mode's energy, and its mean force constant is its mass times its mean square angular frequency. K exceeds the classical 3kT/2 by an amount that, when hot, goes as the force constant over the mass, so among one element's sites the stiffest draws the heavy isotopes most. Modes too soft to count elsewhere are given their classical energy here. For a nominal isotope one unit heavier than the element's mean mass m, whether or not it has one, ln β = (K/kT − 3/2)/(m + 1), to first order in the mass. For the first site below at 300 K that is (45.091/25.852 − 1.5)/(26.98 + 1) = 8.73×10⁻³. Between two phases at equilibrium the difference of their 1000 ln β is the vibrational part of the fractionation, per thousand. In the heaviest elements the nucleus's size matters more.

| Element | Atoms | Nearest neighbour (Å) | K at 20 K (meV) | K at 300 K | K at 600 K | Force constant (N/m) | 1000 ln β at 300 K | At 600 K |
| --- | --- | --- | --- | --- | --- | --- | --- | --- |
| Al | 2 | 2.469 | 26.423 | 45.091 | 80.806 | 140 | 8.73 | 2.25 |
| As | 2 | 2.469 | 14.503 | 40.923 | 78.643 | 130 | 1.09 | 0.28 |
| As | 2 | 2.481 | 13.657 | 40.760 | 78.564 | 120 | 1.01 | 0.26 |
| Sn | 2 | 2.676 | 9.044 | 39.748 | 78.045 | 92 | 0.31 | 0.08 |
| Cs | 2 | 3.665 | 5.321 | 39.018 | 77.676 | 25 | 0.07 | 0.02 |

### Limits

As a test, six supercells were drawn from the harmonic phonons' own distribution of displacements, with zero-point motion. This is the rms force that the harmonic constants miss in them, as a share of the whole, at the first of 100, 300 and 600 K where it passes 40%. A large share need not shift an element's mean frequency much.

| T (K) | All atoms of S306 | Al | As | Sn | Cs |
| --- | --- | --- | --- | --- | --- |
| 600 | 43% | 33% | 43% | 53% | 49% |

The motion is harmonic, so the peaks are symmetric. These values have no error bar of their own. In S306 43% of the rms force at 600 K isn't harmonic, so its values at that temperature and above are rough. No separate long-range electric term is added to the phonons, so the splitting of longitudinal from transverse optical modes is missing at Γ and rough near it.

## Optical properties of CsAlSnAs2 in polymorph S306

It is one ordered structure, in space group C2/m.

#### Set-up

The cell has 10 atoms, and these vectors in Å, which fix the axes x, y and z and all fractional coordinates: a₁ = (0.0000, -4.0244, 0.0000); a₂ = (-7.5637, 2.0122, 0.0339); a₃ = (0.5221, 0.0000, -9.9984). The ground state is that of r²SCAN+rVV10 in VASP, at 600 eV on a 6×3×3 mesh, with 112 valence electrons.

```
       N       E                     dE             d eps       ncg     rms          rms(c)
DAV:   1    -0.177059366287E+03   -0.17706E+03   -0.36926E+00  5136   0.169E+01    0.348E+00
DAV:   2    -0.177030138343E+03    0.29228E-01   -0.21499E-01  5952   0.473E+00    0.213E+00
DAV:   3    -0.177031253505E+03   -0.11152E-02   -0.63296E-02  5632   0.162E+00    0.117E+00
DAV:   4    -0.177034407223E+03   -0.31537E-02   -0.10887E-02  5848   0.842E-01    0.355E-01
DAV:   5    -0.177034479877E+03   -0.72655E-04   -0.12653E-03  5640   0.350E-01    0.112E-01
DAV:   6    -0.177034428794E+03    0.51083E-04   -0.33953E-04  6088   0.140E-01    0.222E-02
DAV:   7    -0.177034402095E+03    0.26699E-04   -0.44618E-05  4768   0.535E-02    0.916E-03
DAV:   8    -0.177034402515E+03   -0.42060E-06   -0.90077E-06  3216   0.252E-02
   1 F= -.17703440E+03 E0= -.17703440E+03  d E =-.115809E-13
```

Its density was then held while many empty bands were found on other meshes. ε₂ is the sum of the squared dipoles of all the vertical transitions at each energy, integrated by tetrahedra, and ε₁ follows from it by the Kramers–Kronig relation. This treats electrons and holes as independent, so it has no excitons, no local fields and no transitions that need a phonon. These are the optical run's main settings.

```
ENCUT = 600
NBANDS = 155
ISMEAR = -5
SIGMA = 0.03
METAGGA = R2SCAN
LUSE_VDW = True
BPARAM = 11.95
CPARAM = 0.0093
ICHARG = 11
LOPTICS = True
OMEGAMAX = 120
NEDOS = 12001
CSHIFT = 1e-06
```

#### Convergence

On the 8×4×3 mesh VASP's real part begins with the static tensor:

```
  frequency dependent      REAL DIELECTRIC FUNCTION (independent particle, no local field effects) density-density
     E(ev)        X           Y           Z          XY          YZ          ZX
    0.000000    7.996043    9.249367   12.323424   -0.000000    0.000000   -0.724934
```

On the 10×6×4 mesh VASP's real part begins with the static tensor:

```
  frequency dependent      REAL DIELECTRIC FUNCTION (independent particle, no local field effects) density-density
     E(ev)        X           Y           Z          XY          YZ          ZX
    0.000000    7.996587    9.183316   12.744279   -0.000000    0.000000   -0.746774
```

| Mesh | Distinct points | Bands | Complete to (eV) | Least direct gap (eV) | ε₁(0) along x | Along y | Along z | Mean |
| --- | --- | --- | --- | --- | --- | --- | --- | --- |
| 8×4×3 | 41 | 160 | 22.35 | 1.296 | 7.996 | 9.249 | 12.323 | 9.856 |
| 10×6×4 | 117 | 160 | 22.14 | 1.296 | 7.997 | 9.183 | 12.744 | 9.975 |

A run is complete up to its top band's lowest level, measured from the valence top. VASP rounds the number of bands up to suit its processors, so two meshes can have unlike numbers. The finer mesh is the one used from here on. As a check, the static limit was also summed directly from the dipoles at the mesh's points, as ε = 1 + (8π e²/V) Σ w r²/ΔE, where r² is the squared dipole as a mean over x, y and z, with e² = 14.400 eV Å, V = 304.27 Å³ and w each point's weight with its spins. That gives 10.101, against 9.975 from VASP. Up to 20 eV, where both runs are complete, this sum is 9.920 on the coarser mesh and 10.050 on the finer. The table shows how this sum and the oscillator strengths build up with the transitions' energy.

| Up to (eV) | ε₁(0) so far | Electrons' worth of strength |
| --- | --- | --- |
| 2 | 1.598 | 0.39 |
| 3 | 4.039 | 3.77 |
| 4 | 6.112 | 9.42 |
| 5 | 7.714 | 16.60 |
| 6 | 8.782 | 23.62 |
| 7 | 9.226 | 27.66 |
| 8 | 9.445 | 30.35 |
| 9 | 9.573 | 32.39 |
| 10 | 9.651 | 33.92 |
| 12 | 9.756 | 36.73 |
| 14 | 9.872 | 41.04 |
| 16 | 9.964 | 45.62 |
| 18 | 10.030 | 49.76 |
| 20 | 10.050 | 51.30 |
| 22 | 10.062 | 52.45 |
| 24 | 10.071 | 53.58 |
| 26 | 10.078 | 54.53 |
| 28 | 10.082 | 55.17 |
| 30 | 10.085 | 55.72 |
| all | 10.101 | 61.13 |

A complete set of bands would give about the cell's 112 electrons, so 51 are missing, all in transitions above 22.14 eV. One electron's strength at the energy ΔE adds (4π e² ħ²/mV)/ΔE² = 4.53 eV²/ΔE² to the static permittivity. So the permittivity here is too low, by at most 51 × 4.53/22.14² = 0.47, and by less as far as those transitions lie higher.

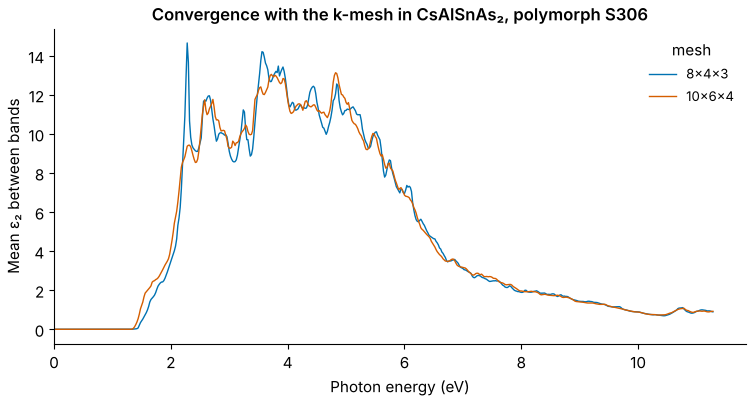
The mean ε₂ of transitions between bands on each k-mesh, as calculated, with no shift and no further smoothing.

#### The gap

The band edges were sought on the finer mesh and in a further run at the held density, at Γ and at the band edges' own points. These are VASP's levels in eV round the gap, where the edges and the least direct gap lie.

```
 k-point     2 :      -0.1339    0.0669    0.0000
  band No.  band energies     occupation
     55       2.4784      2.00000
     56       3.1218      2.00000
     57       4.7488      0.00000
     58       5.3837      0.00000
 k-point     1 :       0.0000    0.5000    0.0000
  band No.  band energies     occupation
     55       2.5328      2.00000
     56       2.7434      2.00000
     57       4.0393      0.00000
     58       4.4124      0.00000
```

So r²SCAN+rVV10 has the valence top at (-0.134, 0.067, 0) and the conduction bottom at (0, 0.5, 0), and its gap is 4.0393 − 3.1218 = 0.917 eV. The least direct gap is 1.296 eV, at (0, 0.5, 0).

A semilocal functional tends to make gaps too narrow, so the levels were calculated again in the hybrid HSE06. A gap needs fewer k-points than a spectrum does. It was run at 500 eV on a 5×3×2 mesh, with the band edges' own points added at no weight where the mesh lacks them. r²SCAN was run first with the same settings and no rVV10, to give the starting orbitals and a gap to compare with.

```
 k-point    17 :      -0.1339    0.0669    0.0000
  band No.  band energies     occupation
     55       2.5001      2.00000
     56       3.1440      2.00000
     57       4.7864      0.00000
     58       5.4441      0.00000
 k-point    18 :       0.0000    0.5000    0.0000
  band No.  band energies     occupation
     55       2.5687      2.00000
     56       2.7633      2.00000
     57       4.0905      0.00000
     58       4.4568      0.00000
```

Its gap is 4.0905 − 3.1440 = 0.946 eV, and its least direct gap among these few points 1.327 eV. The hybrid then took these settings and cycles.

```
ENCUT = 500
NBANDS = 68
GGA = PE
LHFCALC = True
HFSCREEN = 0.20787
PRECFOCK = Fast
```

```
       N       E                     dE             d eps       ncg     rms          rms(c)
DAV:   1    -0.499698960692E+02   -0.49970E+02   -0.69303E+00  3540   0.169E+01    0.164E+01
DAV:   2    -0.500181715245E+02   -0.48275E-01   -0.36792E-01  4784   0.505E+00    0.159E+01
DAV:   3    -0.500109572512E+02    0.72143E-02   -0.21062E-02  3984   0.105E+00    0.131E+01
DAV:   4    -0.500061188442E+02    0.48384E-02   -0.43990E-03  3056   0.463E-01    0.102E+01
DAV:   5    -0.500036492746E+02    0.24696E-02   -0.16617E-03  2532   0.407E-01    0.773E+00
DAV:   6    -0.500023079809E+02    0.13413E-02   -0.59429E-04  1672   0.485E-01    0.583E+00
DAV:   7    -0.500015552463E+02    0.75273E-03   -0.64955E-04  1564   0.536E-01    0.439E+00
DAV:   8    -0.500011669126E+02    0.38833E-03   -0.71261E-04  1680   0.571E-01    0.332E+00
DAV:   9    -0.500009814249E+02    0.18549E-03   -0.55586E-04  1544   0.553E-01    0.251E+00
DAV:  10    -0.500009039980E+02    0.77427E-04   -0.50742E-04  1616   0.508E-01
   1 F= -.50000904E+02 E0= -.50000904E+02  d E =-.160734E-24
```

These are its levels at every point that was run.

```
 k-point     1 :       0.0000    0.0000    0.0000
  band No.  band energies     occupation
     55       2.6053      2.00000
     56       2.9425      2.00000
     57       4.7172      0.00000
     58       4.8211      0.00000
 k-point     2 :       0.2000    0.0000    0.0000
  band No.  band energies     occupation
     55       2.1716      2.00000
     56       2.9103      2.00000
     57       4.9570      0.00000
     58       5.2179      0.00000
 k-point     3 :       0.4000    0.0000    0.0000
  band No.  band energies     occupation
     55       1.4217      2.00000
     56       2.1494      2.00000
     57       4.7484      0.00000
     58       5.2265      0.00000
 k-point     4 :       0.0000    0.3333    0.0000
  band No.  band energies     occupation
     55       2.5446      2.00000
     56       2.5925      2.00000
     57       4.2391      0.00000
     58       4.5941      0.00000
 k-point     5 :       0.2000    0.3333    0.0000
  band No.  band energies     occupation
     55       2.0529      2.00000
     56       2.4094      2.00000
     57       4.8544      0.00000
     58       5.4450      0.00000
 k-point     6 :       0.4000    0.3333    0.0000
  band No.  band energies     occupation
     55       1.5943      2.00000
     56       1.8593      2.00000
     57       5.3099      0.00000
     58       5.4091      0.00000
 k-point     7 :      -0.4000    0.3333    0.0000
  band No.  band energies     occupation
     55       1.3913      2.00000
     56       2.1986      2.00000
     57       4.6616      0.00000
     58       5.1546      0.00000
 k-point     8 :      -0.2000    0.3333    0.0000
  band No.  band energies     occupation
     55       2.1008      2.00000
     56       2.7409      2.00000
     57       4.9090      0.00000
     58       5.2781      0.00000
 k-point     9 :       0.0000    0.0000    0.5000
  band No.  band energies     occupation
     55       2.3882      2.00000
     56       2.5576      2.00000
     57       4.5084      0.00000
     58       4.8428      0.00000
 k-point    10 :       0.2000    0.0000    0.5000
  band No.  band energies     occupation
     55       2.0579      2.00000
     56       2.6002      2.00000
     57       5.0785      0.00000
     58       5.1527      0.00000
 k-point    11 :       0.4000    0.0000    0.5000
  band No.  band energies     occupation
     55       1.8147      2.00000
     56       2.2084      2.00000
     57       4.5823      0.00000
     58       5.1135      0.00000
 k-point    12 :       0.0000    0.3333    0.5000
  band No.  band energies     occupation
     55       2.3880      2.00000
     56       2.5113      2.00000
     57       4.4239      0.00000
     58       4.6048      0.00000
 k-point    13 :       0.2000    0.3333    0.5000
  band No.  band energies     occupation
     55       2.0767      2.00000
     56       2.2873      2.00000
     57       5.0085      0.00000
     58       5.2113      0.00000
 k-point    14 :       0.4000    0.3333    0.5000
  band No.  band energies     occupation
     55       1.9042      2.00000
     56       2.1248      2.00000
     57       4.7918      0.00000
     58       4.9983      0.00000
 k-point    15 :      -0.4000    0.3333    0.5000
  band No.  band energies     occupation
     55       1.8792      2.00000
     56       2.2230      2.00000
     57       4.5330      0.00000
     58       5.1343      0.00000
 k-point    16 :      -0.2000    0.3333    0.5000
  band No.  band energies     occupation
     55       2.0536      2.00000
     56       2.5002      2.00000
     57       5.0585      0.00000
     58       5.2120      0.00000
 k-point    17 :      -0.1339    0.0669    0.0000
  band No.  band energies     occupation
     55       2.3043      2.00000
     56       2.9939      2.00000
     57       4.9045      0.00000
     58       5.5949      0.00000
 k-point    18 :       0.0000    0.5000    0.0000
  band No.  band energies     occupation
     55       2.3730      2.00000
     56       2.5876      2.00000
     57       4.1296      0.00000
     58       4.5593      0.00000
```

The valence top lies at (-0.134, 0.067, 0) and the conduction bottom at (0, 0.5, 0), so the gap is 4.1296 − 2.9939 = 1.136 eV. Among these points the least direct gap is 1.542 eV, at (0, 0.5, 0). At the same settings the hybrid thus changes the gap by +0.189 eV. Those settings, with no rVV10, a lower cutoff and fewer points, take the gap from r²SCAN+rVV10's 0.917 to 0.947 eV, which no error bar here covers. Against the gap of the spectrum's own bands, HSE06's lies 1.1357 − 0.9175 = 0.2182 eV higher. Moving all their empty levels up by that puts their least direct gap at 1.296 + 0.218 = 1.51 eV.

For an error bar both were run again on a 4×2×2 mesh. First r²SCAN, then HSE06:

```
 k-point    11 :      -0.1339    0.0669    0.0000
  band No.  band energies     occupation
     55       2.5046      2.00000
     56       3.1475      2.00000
     57       4.7878      0.00000
     58       5.4448      0.00000
 k-point     4 :       0.0000    0.5000    0.0000
  band No.  band energies     occupation
     55       2.5709      2.00000
     56       2.7663      2.00000
     57       4.0947      0.00000
     58       4.4589      0.00000
```

```
 k-point    11 :      -0.1339    0.0669    0.0000
  band No.  band energies     occupation
     55       2.3088      2.00000
     56       2.9984      2.00000
     57       4.9065      0.00000
     58       5.5955      0.00000
 k-point     4 :       0.0000    0.5000    0.0000
  band No.  band energies     occupation
     55       2.3764      2.00000
     56       2.5811      2.00000
     57       4.1389      0.00000
     58       4.5634      0.00000
```

Here the gaps are 4.0947 − 3.1475 = 0.947 eV and 4.1389 − 2.9984 = 1.140 eV, so the hybrid's change is +0.193 eV. HSE06's gaps on the two meshes differ by |1.1357 − 1.1405| = 0.0048 eV.

Heavy atoms' orbitals make up part of the band edges, so r²SCAN was also run with spinors and spin–orbit coupling, self-consistently on a 3×2×2 mesh with the band edges' own points added. These are the edges without the coupling, and then with it, where each level holds one electron.

```
 k-point     9 :      -0.1339    0.0669    0.0000
  band No.  band energies     occupation
     55       2.5210      2.00000
     56       3.1604      2.00000
     57       4.7970      0.00000
     58       5.4500      0.00000
 k-point     3 :       0.0000    0.5000    0.0000
  band No.  band energies     occupation
     55       2.5787      2.00000
     56       2.7799      2.00000
     57       4.1115      0.00000
     58       4.4687      0.00000
```

```
 k-point     9 :      -0.1339    0.0669    0.0000
  band No.  band energies     occupation
    109       2.5238      1.00000
    110       2.5238      1.00000
    111       3.1747      1.00000
    112       3.1747      1.00000
    113       4.7707      0.00000
    114       4.7707      0.00000
    115       5.4443      0.00000
    116       5.4443      0.00000
 k-point     3 :       0.0000    0.5000    0.0000
  band No.  band energies     occupation
    109       2.5827      1.00000
    110       2.5827      1.00000
    111       2.8197      1.00000
    112       2.8197      1.00000
    113       4.0962      0.00000
    114       4.0962      0.00000
    115       4.4682      0.00000
    116       4.4682      0.00000
```

The gap goes from 4.1115 − 3.1604 = 0.951 eV to 4.0962 − 3.1747 = 0.921 eV, a change of -0.030 eV. Added to HSE06's gap, that gives 1.11 eV. The spectrum below leaves the coupling out.

#### Which transitions are allowed

A transition's oscillator strength along an axis is f = ΔE |r|² / (ħ²/2m), with r the dipole between its two states, read from VASP's file WAVEDER. It is added up over degenerate levels, for one spin. ħ²/2m is 3.810 eV Å². Here and below, physical constants are CODATA's. V1 is the highest filled band and C1 the lowest empty one. Here a transition counts as allowed if f reaches 0.05 along some axis, as forbidden if it stays under 0.001, and as weak in between. These are the lowest at the points of the further run, among those from at most the 11 highest filled bands to at most the 7 lowest empty ones, with r²SCAN+rVV10's own energies.

At (0, 0.5, 0):

| ΔE (eV) | From | To | r² along x, y, z (Å²) | f along x | f along y | f along z | Kind |
| --- | --- | --- | --- | --- | --- | --- | --- |
| 1.296 | V1 (As p 85%) | C1 (Sn p 23%, As p 15%, Sn s 14%, Al s 11% and As d 11%) | 0.0000, 0.0000, 0.0000 | 0.0000 | 0.0000 | 0.0000 | forbidden |
| 1.506 | V2 (As p 56% and Sn p 30%) | C1 (Sn p 23%, As p 15%, Sn s 14%, Al s 11% and As d 11%) | 0.0000, 0.0000, 0.0000 | 0.0000 | 0.0000 | 0.0000 | forbidden |
| 1.669 | V1 (As p 85%) | C2 (As p 38% and Sn p 34%) | 0.0000, 0.0000, 0.0000 | 0.0000 | 0.0000 | 0.0000 | forbidden |
| 1.809 | V3 (As p 81%) | C1 (Sn p 23%, As p 15%, Sn s 14%, Al s 11% and As d 11%) | 0.1646, 0.0000, 2.2654 | 0.0781 | 0.0000 | 1.0755 | allowed |
| 1.880 | V2 (As p 56% and Sn p 30%) | C2 (As p 38% and Sn p 34%) | 0.0000, 0.0000, 0.0000 | 0.0000 | 0.0000 | 0.0000 | forbidden |
| 1.896 | V4 (As p 73% and Sn p 19%) | C1 (Sn p 23%, As p 15%, Sn s 14%, Al s 11% and As d 11%) | 0.0000, 0.0000, 0.0000 | 0.0000 | 0.0000 | 0.0000 | forbidden |
| 2.033 | V5 (As p 77% and Sn p 13%) | C1 (Sn p 23%, As p 15%, Sn s 14%, Al s 11% and As d 11%) | 0.0000, 0.0000, 0.0000 | 0.0000 | 0.0000 | 0.0000 | forbidden |
| 2.182 | V3 (As p 81%) | C2 (As p 38% and Sn p 34%) | 0.5098, 0.0000, 4.1079 | 0.2920 | 0.0000 | 2.3525 | allowed |
| 2.269 | V4 (As p 73% and Sn p 19%) | C2 (As p 38% and Sn p 34%) | 0.0000, 0.0000, 0.0000 | 0.0000 | 0.0000 | 0.0000 | forbidden |
| 2.303 | V6 (As p 55% and Sn p 22%) | C1 (Sn p 23%, As p 15%, Sn s 14%, Al s 11% and As d 11%) | 1.4568, 0.0000, 0.0507 | 0.8807 | 0.0000 | 0.0306 | allowed |
| 2.403 | V1 (As p 85%) | C3 (Cs d 16%, As d 15%, Al s 13%, Al p 13%, As p 12% and Sn p 10%) | 0.0000, 0.0000, 0.0000 | 0.0000 | 0.0000 | 0.0000 | forbidden |
| 2.406 | V5 (As p 77% and Sn p 13%) | C2 (As p 38% and Sn p 34%) | 0.0000, 0.0000, 0.0000 | 0.0000 | 0.0000 | 0.0000 | forbidden |

At (-0.134, 0.067, 0):

| ΔE (eV) | From | To | r² along x, y, z (Å²) | f along x | f along y | f along z | Kind |
| --- | --- | --- | --- | --- | --- | --- | --- |
| 1.627 | V1 (As p 66% and Sn p 21%) | C1 (Sn p 45% and As p 29%) | 0.0000, 0.0411, 0.0000 | 0.0000 | 0.0175 | 0.0000 | weak |
| 2.262 | V1 (As p 66% and Sn p 21%) | C2 (As p 30%, Sn p 28% and Sn s 12%) | 0.3603, 0.0000, 0.8985 | 0.2139 | 0.0000 | 0.5334 | allowed |
| 2.270 | V2 (As p 82%) | C1 (Sn p 45% and As p 29%) | 0.0000, 0.0031, 0.0000 | 0.0000 | 0.0019 | 0.0000 | weak |
| 2.490 | V3 (As p 78% and Sn p 10%) | C1 (Sn p 45% and As p 29%) | 0.0304, 0.0000, 0.9549 | 0.0199 | 0.0000 | 0.6240 | allowed |
| 2.500 | V1 (As p 66% and Sn p 21%) | C3 (Sn p 37%, As p 21% and Al s 11%) | 0.0000, 0.2418, 0.0000 | 0.0000 | 0.1587 | 0.0000 | allowed |
| 2.871 | V1 (As p 66% and Sn p 21%) | C4 (Sn p 42%, As p 11% and Al p 10%) | 0.0011, 0.0000, 0.5456 | 0.0009 | 0.0000 | 0.4112 | allowed |
| 2.905 | V2 (As p 82%) | C2 (As p 30%, Sn p 28% and Sn s 12%) | 0.6865, 0.0000, 0.0029 | 0.5235 | 0.0000 | 0.0022 | allowed |
| 2.910 | V4 (As p 79%) | C1 (Sn p 45% and As p 29%) | 0.2450, 0.0000, 3.1010 | 0.1871 | 0.0000 | 2.3682 | allowed |
| 3.024 | V5 (As p 73% and Sn p 14%) | C1 (Sn p 45% and As p 29%) | 0.0000, 0.0206, 0.0000 | 0.0000 | 0.0164 | 0.0000 | weak |
| 3.125 | V3 (As p 78% and Sn p 10%) | C2 (As p 30%, Sn p 28% and Sn s 12%) | 0.0000, 0.0622, 0.0000 | 0.0000 | 0.0510 | 0.0000 | allowed |
| 3.144 | V2 (As p 82%) | C3 (Sn p 37%, As p 21% and Al s 11%) | 0.0000, 0.0987, 0.0000 | 0.0000 | 0.0814 | 0.0000 | allowed |
| 3.249 | V1 (As p 66% and Sn p 21%) | C5 (Sn p 35%, As s 22%, Cs d 13% and As p 11%) | 1.2513, 0.0000, 0.5688 | 1.0669 | 0.0000 | 0.4850 | allowed |

At Γ:

| ΔE (eV) | From | To | r² along x, y, z (Å²) | f along x | f along y | f along z | Kind |
| --- | --- | --- | --- | --- | --- | --- | --- |
| 1.539 | V1 (As p 67% and Sn p 16%) | C1 (Sn p 48% and As d 12%) | 0.0000, 0.0000, 0.0000 | 0.0000 | 0.0000 | 0.0000 | forbidden |
| 1.601 | V1 (As p 67% and Sn p 16%) | C2 (Sn p 44% and As p 26%) | 0.0000, 0.0000, 0.0000 | 0.0000 | 0.0000 | 0.0000 | forbidden |
| 1.844 | V2 (As p 84% and Sn p 10%) | C1 (Sn p 48% and As d 12%) | 0.0000, 0.0000, 0.0000 | 0.0000 | 0.0000 | 0.0000 | forbidden |
| 1.907 | V2 (As p 84% and Sn p 10%) | C2 (Sn p 44% and As p 26%) | 0.0000, 0.0000, 0.0000 | 0.0000 | 0.0000 | 0.0000 | forbidden |
| 2.035 | V1 (As p 67% and Sn p 16%) | C3 (Sn p 27%, As p 17%, Cs d 14% and Sn s 10%) | 0.9227, 0.0000, 2.0312 | 0.4930 | 0.0000 | 1.0852 | allowed |
| 2.169 | V3 (As p 84%) | C1 (Sn p 48% and As d 12%) | 0.0000, 0.0000, 0.0000 | 0.0000 | 0.0000 | 0.0000 | forbidden |
| 2.231 | V3 (As p 84%) | C2 (Sn p 44% and As p 26%) | 0.0000, 0.0000, 0.0000 | 0.0000 | 0.0000 | 0.0000 | forbidden |
| 2.341 | V2 (As p 84% and Sn p 10%) | C3 (Sn p 27%, As p 17%, Cs d 14% and Sn s 10%) | 0.0000, 0.1133, 0.0000 | 0.0000 | 0.0696 | 0.0000 | allowed |
| 2.363 | V1 (As p 67% and Sn p 16%) | C4 (Al s 20%, As p 17%, Al p 15%, As d 14% and Sn p 10%) | 0.0000, 0.0000, 0.0000 | 0.0000 | 0.0000 | 0.0000 | forbidden |
| 2.509 | V4 (As p 80%) | C1 (Sn p 48% and As d 12%) | 0.0400, 0.0000, 0.9980 | 0.0263 | 0.0000 | 0.6573 | allowed |
| 2.572 | V4 (As p 80%) | C2 (Sn p 44% and As p 26%) | 0.2597, 0.0000, 3.4128 | 0.1753 | 0.0000 | 2.3041 | allowed |
| 2.647 | V5 (As p 77% and Sn p 12%) | C1 (Sn p 48% and As d 12%) | 0.0000, 0.0000, 0.0000 | 0.0000 | 0.0000 | 0.0000 | forbidden |

The lowest transition, at (0, 0.5, 0), goes from As p 85% to Sn p 23%, As p 15%, Sn s 14%, Al s 11% and As d 11%. It is forbidden. The lowest allowed one at the points listed lies 0.513 eV higher, at (0, 0.5, 0).

#### The spectrum

These are rows of VASP's imaginary part, every 0.1 eV and then every 0.5, on the 10×6×4 mesh, from just under the gap, before any shift.

```
  frequency dependent IMAGINARY DIELECTRIC FUNCTION (independent particle, no local field effects) density-density
     E(ev)      X         Y         Z        XY        YZ        ZX
    1.000000    0.000000    0.000000    0.000000    0.000000    0.000000    0.000000
    1.100000    0.000000    0.000000    0.000000    0.000000    0.000000    0.000000
    1.200000    0.000000    0.000000    0.000000    0.000000    0.000000    0.000000
    1.300000    0.000004    0.000012    0.000060    0.000000    0.000000    0.000009
    1.400000    0.237362    0.015479    0.471096    0.000000    0.000000    0.225837
    1.500000    0.686667    0.084181    2.854252    0.000000    0.000000    0.668558
    1.600000    1.082220    0.239055    4.683840   -0.000000    0.000000    0.122645
    1.700000    1.172856    0.423593    5.788797   -0.000000    0.000000    0.006077
    1.800000    1.268413    0.626448    6.240823   -0.000000    0.000000   -0.069715
    1.900000    1.404619    0.818154    7.641663   -0.000000    0.000000   -0.146701
    2.000000    1.870919    1.086875    9.599694   -0.000000    0.000000   -0.311081
    2.100000    2.288944    1.467202   14.351954   -0.000000    0.000000   -1.289922
    2.200000    2.751773    1.953663   20.891798   -0.000000    0.000000   -3.274146
    2.300000    2.779051    2.806296   22.674020   -0.000000    0.000000   -3.516212
    2.400000    2.700315    2.777169   20.600957   -0.000000    0.000000   -3.222348
    2.500000    3.083776    2.731818   23.296821   -0.000000    0.000000   -3.641691
    2.600000    3.642525    3.062361   26.597803   -0.000000    0.000000   -4.812231
    2.700000    3.956565    4.090903   26.582637   -0.000000    0.000000   -5.273434
    2.800000    4.039958    5.972179   22.162958   -0.000000    0.000000   -4.724944
    2.900000    4.280484    7.210462   19.077050   -0.000000    0.000000   -4.353784
    3.000000    4.374746    8.122336   15.274590   -0.000000    0.000000   -3.315056
    3.100000    4.615694    9.557749   13.964851   -0.000000    0.000000   -2.681854
    3.200000    5.097005   11.790398   13.145610   -0.000000    0.000000   -2.652762
    3.300000    5.708546   13.082928   12.336865   -0.000000    0.000000   -2.144542
    3.400000    5.711099   12.840670   11.837448   -0.000000    0.000000   -1.439205
    3.500000    8.144677   16.791698   11.800284   -0.000000    0.000000   -0.417752
    3.600000    7.608785   18.891333    9.514827   -0.000000    0.000000   -0.508645
    3.700000    6.902235   21.407853   10.633664   -0.000000    0.000000   -0.878970
    3.800000    7.068635   20.789323   11.038253   -0.000000    0.000000   -1.053517
    3.900000    8.335139   21.186011    8.310689    0.000000    0.000000   -0.352424
    4.000000    8.905427   18.695166    7.678288   -0.000000    0.000000   -0.482202
    4.100000    9.136170   17.223945    7.025309   -0.000000    0.000000    0.112769
    4.200000   10.837270   16.233202    7.556560    0.000000    0.000000    0.996869
    4.300000   11.132745   16.415767    7.446442    0.000000    0.000000    1.026689
    4.400000   11.704366   13.834538    8.553462   -0.000000    0.000000   -0.180637
    4.500000   11.906202   13.637475    8.129180   -0.000000    0.000000    0.349729
    4.600000   12.032471   13.484303    7.767433   -0.000000    0.000000    0.394559
    4.700000   12.888676   12.931354    7.153595   -0.000000    0.000000    0.415281
    4.800000   16.158513   13.898021    8.995955   -0.000000    0.000000    1.659699
    4.900000   15.910538   13.034900    7.916588   -0.000000    0.000000    2.251330
    5.000000   16.005090   11.824658    6.992907   -0.000000    0.000000    2.315114
    5.100000   15.391761   10.319924    6.316689   -0.000000    0.000000    1.961589
    5.200000   14.673738   10.185393    6.021437   -0.000000    0.000000    2.443749
    5.300000   14.472863    8.584471    5.934115   -0.000000    0.000000    2.309848
    5.400000   14.372505    7.647777    6.001694    0.000000    0.000000    3.233456
    5.500000   14.330346    8.095485    7.124671    0.000000    0.000000    3.128946
    5.600000   12.897159    7.344308    6.292888    0.000000    0.000000    2.816127
    5.700000   11.315783    7.296146    6.188582    0.000000    0.000000    2.642804
    5.800000   10.905476    7.661493    5.807364    0.000000    0.000000    2.071191
    5.900000    9.450221    6.864156    5.059718   -0.000000    0.000000    1.354560
    6.000000    9.594591    6.327903    4.671116   -0.000000    0.000000    0.957956
    6.100000    9.068834    6.303001    4.483765   -0.000000    0.000000    0.748833
    6.200000    8.050458    5.767540    4.015000   -0.000000    0.000000    0.343194
    6.300000    6.505719    4.885492    3.948176   -0.000000    0.000000    0.229207
    6.400000    5.860898    4.803790    3.735719   -0.000000    0.000000    0.343888
    6.500000    5.185313    4.271322    3.443681   -0.000000    0.000000    0.460257
    6.600000    4.574020    3.627631    3.254669   -0.000000    0.000000    0.407578
    6.700000    3.943168    3.269865    3.256696   -0.000000    0.000000    0.301731
    6.800000    4.062655    3.253277    3.386808   -0.000000    0.000000    0.256850
    6.900000    3.718134    2.928238    3.198504   -0.000000    0.000000    0.028244
    7.000000    3.552762    2.804223    3.139041   -0.000000    0.000000   -0.053722
    7.100000    3.123706    2.633658    3.063021   -0.000000    0.000000   -0.102761
    7.200000    2.821078    2.584931    2.980078   -0.000000    0.000000   -0.156114
    7.300000    2.864892    2.423085    3.128483   -0.000000    0.000000   -0.120319
    7.400000    2.719296    2.338758    3.061954   -0.000000    0.000000   -0.143081
    7.500000    2.757897    2.283627    2.955278   -0.000000    0.000000   -0.119983
    7.600000    2.543321    2.164383    2.797612   -0.000000    0.000000   -0.220960
    7.700000    2.276113    2.155573    2.567789   -0.000000    0.000000   -0.163110
    7.800000    2.231028    2.123856    2.530717   -0.000000    0.000000   -0.113723
    7.900000    2.126218    1.901901    2.301102   -0.000000    0.000000   -0.100232
    8.000000    2.060685    1.635182    2.189395   -0.000000    0.000000   -0.097142
    8.100000    1.956910    1.582209    2.207521   -0.000000    0.000000   -0.104910
    8.200000    1.980608    1.629181    2.157794   -0.000000    0.000000   -0.070692
    8.300000    1.930455    1.575013    2.033104   -0.000000    0.000000   -0.081498
    8.400000    1.915733    1.600350    1.862334   -0.000000    0.000000   -0.109820
    8.500000    1.879132    1.465796    1.869159   -0.000000    0.000000   -0.124965
    8.600000    1.874332    1.362631    1.961163   -0.000000    0.000000   -0.176724
    8.700000    1.782679    1.228251    1.906628   -0.000000    0.000000   -0.125831
    8.800000    1.795021    1.257542    1.815044   -0.000000    0.000000   -0.097481
    8.900000    1.646552    1.196574    1.588924   -0.000000    0.000000   -0.107184
    9.000000    1.584560    1.116747    1.525326   -0.000000    0.000000   -0.131070
    9.100000    1.606274    1.002265    1.462056   -0.000000    0.000000   -0.158575
    9.200000    1.603440    0.975875    1.460567   -0.000000    0.000000   -0.187987
    9.300000    1.531030    0.935292    1.413408   -0.000000    0.000000   -0.220908
    9.400000    1.472027    0.934685    1.426567   -0.000000    0.000000   -0.179732
    9.500000    1.329597    0.922335    1.320758   -0.000000    0.000000   -0.144099
    9.600000    1.254743    0.924478    1.190223   -0.000000    0.000000   -0.136276
    9.700000    1.169387    0.889280    1.116824   -0.000000    0.000000   -0.117913
    9.800000    1.068986    0.870422    0.994280   -0.000000    0.000000   -0.075773
    9.900000    1.012192    0.810255    0.922994   -0.000000    0.000000   -0.051132
   10.000000    0.969447    0.829587    0.849400   -0.000000    0.000000   -0.070421
   10.100000    0.878783    0.777073    0.783890   -0.000000    0.000000   -0.081048
   10.200000    0.813178    0.711447    0.741171   -0.000000    0.000000   -0.067546
   10.300000    0.799015    0.670524    0.771973   -0.000000    0.000000   -0.064042
   10.400000    0.783467    0.650380    0.769595   -0.000000    0.000000   -0.054209
   10.500000    0.801252    0.650998    0.868116   -0.000000    0.000000   -0.061193
   10.600000    0.914624    0.664569    1.087244   -0.000000    0.000000   -0.083366
   10.700000    1.087351    0.736602    1.281208   -0.000000    0.000000   -0.097248
   10.800000    1.063499    0.781104    1.231595   -0.000000    0.000000   -0.119843
   10.900000    0.878453    0.809451    1.001697   -0.000000    0.000000   -0.065330
   11.000000    0.846243    0.945720    0.957593   -0.000000    0.000000   -0.029804
   11.100000    0.852283    0.921893    0.994779   -0.000000    0.000000   -0.039723
   11.200000    0.825268    0.896636    0.940903   -0.000000    0.000000   -0.017596
   11.500000    0.894186    1.034521    0.922003   -0.000000    0.000000   -0.095875
   12.000000    0.944804    1.251005    0.830481   -0.000000    0.000000    0.014859
   12.500000    0.991741    1.844038    1.011733    0.000000    0.000000    0.114976
   13.000000    1.002013    1.428380    1.236224   -0.000000    0.000000    0.010790
   13.500000    0.925506    1.167467    1.339357   -0.000000    0.000000   -0.048311
   14.000000    0.830254    0.986737    1.109209   -0.000000    0.000000    0.029529
   14.500000    0.793017    0.974093    1.126860   -0.000000    0.000000   -0.133822
   15.000000    0.872124    1.017049    1.329738   -0.000000    0.000000   -0.039682
   15.500000    1.156569    1.019594    1.237437   -0.000000    0.000000    0.029973
   16.000000    1.485234    0.886317    1.391648   -0.000000    0.000000   -0.059530
   16.500000    1.310212    0.852946    1.193433   -0.000000    0.000000   -0.087216
   17.000000    1.002414    0.682847    0.767052   -0.000000    0.000000    0.030956
   17.500000    0.803950    0.615704    0.583038   -0.000000    0.000000   -0.044435
   18.000000    0.529954    0.402105    0.455562   -0.000000    0.000000    0.018896
   18.500000    0.378164    0.273384    0.337148   -0.000000    0.000000    0.004797
   19.000000    0.280608    0.252392    0.282821   -0.000000    0.000000   -0.016415
   19.500000    0.224934    0.244073    0.250518   -0.000000    0.000000   -0.006987
   20.000000    0.185873    0.250238    0.227461   -0.000000    0.000000    0.000285
   20.500000    0.171509    0.243309    0.205081   -0.000000    0.000000    0.002440
   21.000000    0.166973    0.208021    0.194828   -0.000000    0.000000    0.003119
   21.500000    0.156767    0.179233    0.184806   -0.000000    0.000000    0.012064
   22.000000    0.140892    0.170209    0.165251   -0.000000    0.000000    0.001367
```

Every transition under 30 eV was moved up by the 0.218 eV that brings the gap to HSE06's, with its dipole kept, and ε₁ was found again. That takes the mean static permittivity from 9.97 to 9.46, with principal values from 7.55 to 12.05.

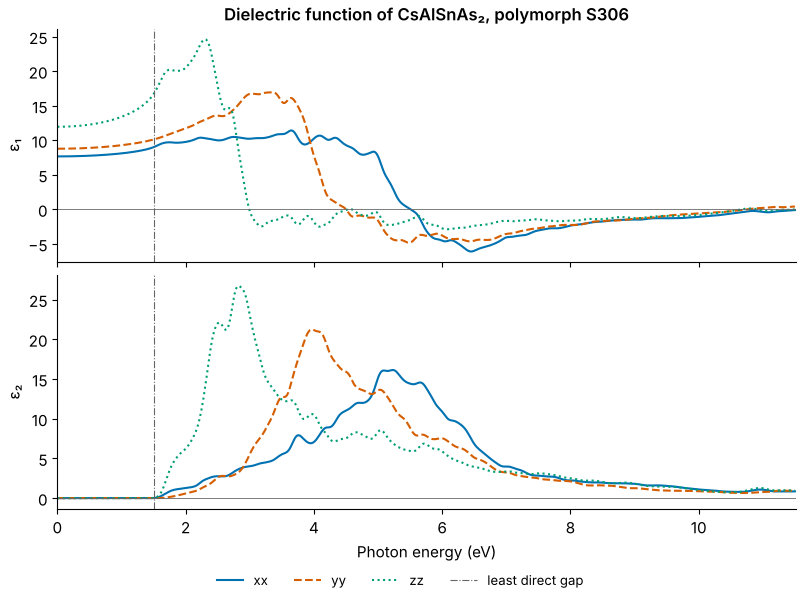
The real (top) and imaginary (bottom) diagonal parts of the dielectric tensor from independent transitions in r²SCAN+rVV10, moved up by 0.22 eV to HSE06's gap, smoothed by 0.05 eV.

The table gives the tensor that results, in the axes above, each value as a mean over 0.02 eV. The complex index is n + ik = √ε, the absorption coefficient is α = 4πk/λ, and the reflectance face on is |(√ε − 1)/(√ε + 1)|². In the table n, k and α are those of the mean of the tensor's diagonal, and R is the mean over its three principal polarisations.

| Energy (eV) | ε₁ xx | ε₁ yy | ε₁ zz | ε₁ xz | ε₂ xx | ε₂ yy | ε₂ zz | ε₂ xz | n | k | α (1/µm) | R (%) |
| --- | --- | --- | --- | --- | --- | --- | --- | --- | --- | --- | --- | --- |
| 0.0 | 7.66 | 8.77 | 11.94 | -0.68 | 0.00 | 0.00 | 0.00 | 0.00 | 3.075 | 0.000 | 0.00 | 25.6 |
| 0.5 | 7.76 | 8.89 | 12.25 | -0.71 | 0.00 | 0.00 | 0.00 | 0.00 | 3.104 | 0.000 | 0.00 | 25.9 |
| 0.6 | 7.80 | 8.94 | 12.40 | -0.72 | 0.00 | 0.00 | 0.00 | 0.00 | 3.117 | 0.000 | 0.00 | 26.1 |
| 0.7 | 7.86 | 9.00 | 12.58 | -0.73 | 0.00 | 0.00 | 0.00 | 0.00 | 3.133 | 0.000 | 0.00 | 26.3 |
| 0.8 | 7.92 | 9.08 | 12.80 | -0.75 | 0.00 | 0.00 | 0.00 | 0.00 | 3.152 | 0.000 | 0.00 | 26.5 |
| 0.9 | 8.00 | 9.17 | 13.06 | -0.77 | 0.00 | 0.00 | 0.00 | 0.00 | 3.174 | 0.000 | 0.00 | 26.7 |
| 1.0 | 8.09 | 9.27 | 13.37 | -0.80 | 0.00 | 0.00 | 0.00 | 0.00 | 3.201 | 0.000 | 0.00 | 27.0 |
| 1.1 | 8.20 | 9.39 | 13.75 | -0.83 | 0.00 | 0.00 | 0.00 | 0.00 | 3.233 | 0.000 | 0.00 | 27.4 |
| 1.2 | 8.33 | 9.53 | 14.22 | -0.86 | 0.00 | 0.00 | 0.00 | 0.00 | 3.270 | 0.000 | 0.00 | 27.8 |
| 1.3 | 8.49 | 9.69 | 14.79 | -0.89 | 0.00 | 0.00 | 0.00 | 0.00 | 3.315 | 0.000 | 0.00 | 28.2 |
| 1.4 | 8.69 | 9.87 | 15.54 | -0.92 | 0.00 | 0.00 | 0.00 | 0.00 | 3.372 | 0.000 | 0.00 | 28.8 |
| 1.5 | 8.96 | 10.09 | 16.57 | -0.94 | 0.00 | 0.00 | 0.00 | 0.00 | 3.446 | 0.000 | 0.00 | 29.6 |
| 1.6 | 9.47 | 10.37 | 18.39 | -0.81 | 0.14 | 0.01 | 0.27 | 0.13 | 3.570 | 0.020 | 0.32 | 30.7 |
| 1.7 | 9.69 | 10.71 | 20.28 | -1.21 | 0.63 | 0.06 | 2.49 | 0.68 | 3.685 | 0.144 | 2.48 | 31.8 |
| 1.8 | 9.65 | 11.05 | 20.00 | -1.81 | 1.06 | 0.22 | 4.52 | 0.21 | 3.692 | 0.262 | 4.77 | 32.0 |
| 1.9 | 9.64 | 11.40 | 20.09 | -1.81 | 1.16 | 0.38 | 5.70 | -0.01 | 3.717 | 0.325 | 6.26 | 32.4 |
| 2.0 | 9.74 | 11.74 | 20.40 | -2.03 | 1.25 | 0.58 | 6.08 | -0.04 | 3.753 | 0.351 | 7.12 | 32.8 |
| 2.1 | 9.94 | 12.06 | 21.57 | -2.32 | 1.38 | 0.79 | 7.36 | -0.12 | 3.833 | 0.414 | 8.82 | 33.5 |
| 2.2 | 10.45 | 12.59 | 23.33 | -2.77 | 1.64 | 0.97 | 8.99 | -0.30 | 3.961 | 0.489 | 10.89 | 34.7 |
| 2.3 | 10.16 | 12.86 | 24.92 | -4.00 | 2.36 | 1.51 | 13.45 | -0.81 | 4.060 | 0.711 | 16.57 | 35.7 |
| 2.4 | 10.17 | 13.40 | 22.98 | -3.64 | 2.72 | 1.87 | 20.37 | -3.13 | 4.070 | 1.022 | 24.87 | 36.9 |
| 2.5 | 9.96 | 13.63 | 17.87 | -2.35 | 2.79 | 2.70 | 22.63 | -3.55 | 3.906 | 1.200 | 30.40 | 37.2 |
| 2.6 | 10.04 | 13.39 | 13.61 | -1.72 | 2.70 | 2.83 | 21.11 | -3.26 | 3.712 | 1.196 | 31.52 | 36.7 |
| 2.7 | 10.47 | 14.01 | 15.76 | -2.10 | 2.98 | 2.69 | 21.87 | -3.40 | 3.851 | 1.192 | 32.61 | 37.5 |
| 2.8 | 10.44 | 14.80 | 9.42 | -1.42 | 3.62 | 3.13 | 28.34 | -4.96 | 3.741 | 1.563 | 44.36 | 39.6 |
| 2.9 | 10.31 | 16.06 | 4.91 | -0.33 | 3.90 | 3.84 | 26.53 | -5.17 | 3.598 | 1.588 | 46.66 | 40.4 |
| 3.0 | 10.23 | 16.90 | -0.63 | 1.08 | 3.95 | 5.59 | 22.61 | -4.71 | 3.371 | 1.590 | 48.34 | 41.3 |
| 3.1 | 10.36 | 16.67 | -1.72 | 1.69 | 4.19 | 6.98 | 19.35 | -4.34 | 3.290 | 1.546 | 48.56 | 41.3 |
| 3.2 | 10.20 | 16.77 | -2.90 | 2.65 | 4.43 | 7.77 | 15.86 | -3.55 | 3.190 | 1.466 | 47.55 | 41.5 |
| 3.3 | 10.40 | 16.76 | -1.83 | 2.66 | 4.63 | 9.56 | 14.43 | -2.89 | 3.255 | 1.466 | 49.02 | 41.3 |
| 3.4 | 10.89 | 17.18 | -1.63 | 2.63 | 4.97 | 11.24 | 13.40 | -2.70 | 3.320 | 1.487 | 51.23 | 41.7 |
| 3.5 | 10.90 | 15.23 | -1.06 | 3.16 | 5.62 | 13.36 | 12.37 | -2.33 | 3.297 | 1.585 | 56.23 | 41.8 |
| 3.6 | 11.14 | 16.15 | -0.85 | 3.33 | 5.63 | 12.21 | 12.16 | -1.64 | 3.327 | 1.503 | 54.82 | 41.6 |
| 3.7 | 11.40 | 15.88 | -2.22 | 3.27 | 7.87 | 15.89 | 12.32 | -0.55 | 3.391 | 1.773 | 66.49 | 44.3 |
| 3.8 | 9.38 | 14.13 | -2.34 | 2.21 | 7.79 | 18.43 | 9.87 | -0.44 | 3.241 | 1.856 | 71.49 | 43.3 |
| 3.9 | 9.43 | 11.52 | -0.48 | 2.05 | 6.95 | 21.05 | 10.37 | -0.83 | 3.265 | 1.959 | 77.43 | 42.3 |
| 4.0 | 10.33 | 7.33 | -1.51 | 2.30 | 6.89 | 21.31 | 10.81 | -0.96 | 3.119 | 2.084 | 84.50 | 43.9 |
| 4.1 | 10.86 | 5.17 | -2.63 | 2.48 | 8.05 | 21.14 | 8.53 | -0.37 | 2.984 | 2.107 | 87.55 | 45.1 |
| 4.2 | 9.86 | 1.65 | -2.47 | 2.90 | 9.08 | 19.17 | 8.10 | -0.73 | 2.784 | 2.176 | 92.64 | 45.3 |
| 4.3 | 10.43 | 1.32 | -1.07 | 3.00 | 8.88 | 17.44 | 6.93 | 0.01 | 2.757 | 2.010 | 87.61 | 43.1 |
| 4.4 | 10.06 | 0.54 | -0.32 | 2.82 | 10.65 | 16.43 | 7.52 | 0.88 | 2.780 | 2.074 | 92.50 | 42.9 |
| 4.5 | 9.36 | 0.54 | -0.12 | 2.02 | 11.12 | 15.85 | 7.41 | 1.08 | 2.755 | 2.080 | 94.87 | 42.1 |
| 4.6 | 9.02 | -1.54 | 0.22 | 1.42 | 11.48 | 14.36 | 8.39 | 0.00 | 2.670 | 2.136 | 99.59 | 42.9 |
| 4.7 | 7.87 | -0.91 | -0.76 | 2.27 | 12.07 | 13.73 | 8.28 | 0.28 | 2.609 | 2.177 | 103.70 | 43.7 |
| 4.8 | 7.91 | -1.08 | -0.92 | 2.12 | 11.89 | 13.56 | 7.74 | 0.50 | 2.570 | 2.153 | 104.73 | 43.5 |
| 4.9 | 8.27 | -1.20 | -0.73 | 2.82 | 12.48 | 12.92 | 7.14 | 0.31 | 2.566 | 2.114 | 104.99 | 43.4 |
| 5.0 | 8.22 | -1.37 | -0.17 | 3.26 | 15.44 | 13.87 | 8.72 | 1.31 | 2.748 | 2.307 | 116.94 | 45.6 |
| 5.1 | 4.88 | -3.40 | -2.30 | 2.54 | 16.05 | 13.29 | 8.16 | 2.21 | 2.473 | 2.528 | 130.66 | 49.2 |
| 5.2 | 3.68 | -4.30 | -2.28 | 1.76 | 16.12 | 12.19 | 7.09 | 2.34 | 2.332 | 2.530 | 133.36 | 49.3 |
| 5.3 | 1.29 | -4.63 | -2.17 | 1.29 | 15.81 | 10.59 | 6.45 | 2.09 | 2.152 | 2.543 | 136.63 | 49.4 |
| 5.4 | 0.53 | -4.37 | -1.91 | 1.46 | 14.88 | 10.14 | 6.13 | 2.38 | 2.079 | 2.498 | 136.70 | 48.9 |
| 5.5 | 0.05 | -4.99 | -1.60 | 1.25 | 14.46 | 8.75 | 6.01 | 2.24 | 1.975 | 2.466 | 137.46 | 48.8 |
| 5.6 | -0.45 | -3.90 | -0.91 | 1.09 | 14.33 | 7.58 | 5.84 | 3.18 | 1.957 | 2.363 | 134.12 | 46.6 |
| 5.7 | -2.38 | -3.69 | -1.35 | -0.06 | 14.65 | 8.15 | 7.16 | 3.30 | 1.977 | 2.526 | 145.93 | 47.9 |
| 5.8 | -3.66 | -3.83 | -2.30 | -0.42 | 13.10 | 7.42 | 6.42 | 2.82 | 1.774 | 2.532 | 148.82 | 49.6 |
| 5.9 | -4.40 | -3.51 | -2.10 | -0.92 | 11.42 | 7.30 | 6.03 | 2.61 | 1.668 | 2.473 | 147.90 | 48.6 |
| 6.0 | -4.53 | -3.78 | -2.81 | -1.57 | 11.01 | 7.67 | 5.83 | 2.19 | 1.622 | 2.518 | 153.12 | 49.8 |
| 6.1 | -4.54 | -4.34 | -2.92 | -1.59 | 9.65 | 7.05 | 5.21 | 1.45 | 1.476 | 2.473 | 152.87 | 50.8 |
| 6.2 | -4.74 | -4.36 | -2.78 | -1.62 | 9.84 | 6.43 | 4.73 | 1.04 | 1.428 | 2.450 | 153.95 | 51.1 |
| 6.3 | -5.28 | -4.26 | -2.68 | -1.34 | 9.29 | 6.34 | 4.56 | 0.79 | 1.377 | 2.443 | 156.00 | 51.6 |
| 6.4 | -6.08 | -4.60 | -2.64 | -1.34 | 8.37 | 5.80 | 4.10 | 0.45 | 1.245 | 2.448 | 158.77 | 53.5 |
| 6.5 | -6.05 | -4.57 | -2.36 | -0.97 | 6.67 | 4.95 | 3.95 | 0.23 | 1.102 | 2.354 | 155.08 | 54.3 |
| 6.6 | -5.59 | -4.35 | -2.28 | -0.72 | 5.96 | 4.84 | 3.74 | 0.32 | 1.063 | 2.281 | 152.56 | 53.7 |
| 6.7 | -5.37 | -4.46 | -2.25 | -0.74 | 5.31 | 4.37 | 3.52 | 0.47 | 0.984 | 2.235 | 151.74 | 54.5 |
| 6.8 | -5.01 | -4.34 | -1.95 | -0.82 | 4.64 | 3.75 | 3.28 | 0.46 | 0.908 | 2.143 | 147.66 | 54.2 |
| 6.9 | -4.63 | -3.86 | -1.76 | -0.87 | 4.04 | 3.30 | 3.28 | 0.32 | 0.867 | 2.042 | 142.78 | 53.2 |
| 7.0 | -3.93 | -3.50 | -1.62 | -0.86 | 3.99 | 3.22 | 3.35 | 0.27 | 0.900 | 1.956 | 138.78 | 50.6 |
| 7.1 | -4.04 | -3.56 | -1.82 | -0.91 | 3.80 | 3.04 | 3.30 | 0.08 | 0.858 | 1.968 | 141.62 | 52.2 |
| 7.2 | -3.79 | -3.18 | -1.64 | -0.76 | 3.58 | 2.80 | 3.15 | -0.05 | 0.841 | 1.891 | 137.96 | 51.1 |
| 7.3 | -3.78 | -3.04 | -1.66 | -0.66 | 3.24 | 2.68 | 3.12 | -0.10 | 0.808 | 1.865 | 138.00 | 51.6 |
| 7.4 | -3.33 | -2.81 | -1.44 | -0.60 | 2.83 | 2.56 | 2.93 | -0.13 | 0.783 | 1.771 | 132.83 | 50.1 |
| 7.5 | -3.05 | -2.79 | -1.48 | -0.50 | 2.85 | 2.46 | 3.14 | -0.13 | 0.802 | 1.756 | 133.48 | 49.6 |
| 7.6 | -2.88 | -2.55 | -1.58 | -0.44 | 2.73 | 2.30 | 3.04 | -0.14 | 0.784 | 1.717 | 132.25 | 49.2 |
| 7.7 | -2.72 | -2.49 | -1.68 | -0.43 | 2.74 | 2.32 | 3.00 | -0.13 | 0.787 | 1.706 | 133.18 | 48.7 |
| 7.8 | -2.80 | -2.37 | -1.75 | -0.36 | 2.62 | 2.18 | 2.84 | -0.21 | 0.752 | 1.695 | 133.98 | 49.7 |
| 7.9 | -2.59 | -2.25 | -1.71 | -0.28 | 2.31 | 2.19 | 2.61 | -0.18 | 0.720 | 1.644 | 131.66 | 49.3 |
| 8.0 | -2.30 | -2.25 | -1.60 | -0.26 | 2.20 | 2.14 | 2.53 | -0.12 | 0.715 | 1.600 | 129.75 | 48.2 |
| 8.1 | -2.28 | -2.27 | -1.66 | -0.26 | 2.15 | 1.94 | 2.36 | -0.10 | 0.676 | 1.589 | 130.49 | 49.4 |
| 8.2 | -2.08 | -2.15 | -1.48 | -0.23 | 2.04 | 1.66 | 2.19 | -0.10 | 0.643 | 1.523 | 126.61 | 49.1 |
| 8.3 | -1.96 | -1.88 | -1.39 | -0.22 | 1.98 | 1.57 | 2.22 | -0.12 | 0.653 | 1.473 | 123.93 | 47.3 |
| 8.4 | -1.81 | -1.74 | -1.44 | -0.21 | 1.99 | 1.63 | 2.21 | -0.08 | 0.668 | 1.452 | 123.64 | 45.8 |
| 8.5 | -1.80 | -1.72 | -1.45 | -0.23 | 1.97 | 1.60 | 2.06 | -0.08 | 0.651 | 1.443 | 124.31 | 46.1 |
| 8.6 | -1.64 | -1.60 | -1.31 | -0.25 | 1.90 | 1.58 | 1.87 | -0.10 | 0.642 | 1.389 | 121.09 | 44.7 |
| 8.7 | -1.56 | -1.66 | -1.17 | -0.22 | 1.86 | 1.50 | 1.85 | -0.13 | 0.636 | 1.367 | 120.54 | 44.4 |
| 8.8 | -1.51 | -1.57 | -1.09 | -0.22 | 1.87 | 1.38 | 1.93 | -0.16 | 0.643 | 1.343 | 119.79 | 43.6 |
| 8.9 | -1.54 | -1.48 | -1.25 | -0.12 | 1.81 | 1.26 | 1.95 | -0.14 | 0.622 | 1.345 | 121.35 | 44.8 |
| 9.0 | -1.49 | -1.32 | -1.27 | -0.14 | 1.82 | 1.25 | 1.85 | -0.10 | 0.620 | 1.321 | 120.51 | 43.9 |
| 9.1 | -1.52 | -1.33 | -1.28 | -0.17 | 1.70 | 1.23 | 1.63 | -0.10 | 0.580 | 1.310 | 120.79 | 45.3 |
| 9.2 | -1.37 | -1.24 | -1.13 | -0.17 | 1.58 | 1.12 | 1.53 | -0.13 | 0.563 | 1.251 | 116.62 | 44.3 |
| 9.3 | -1.28 | -1.18 | -1.06 | -0.16 | 1.60 | 1.03 | 1.48 | -0.16 | 0.561 | 1.220 | 115.01 | 43.7 |
| 9.4 | -1.28 | -1.04 | -0.96 | -0.16 | 1.61 | 0.98 | 1.45 | -0.18 | 0.566 | 1.189 | 113.29 | 42.3 |
| 9.5 | -1.29 | -0.94 | -0.98 | -0.08 | 1.53 | 0.94 | 1.43 | -0.23 | 0.555 | 1.174 | 113.03 | 42.3 |
| 9.6 | -1.28 | -0.84 | -0.91 | -0.04 | 1.47 | 0.94 | 1.42 | -0.18 | 0.555 | 1.148 | 111.71 | 40.9 |
| 9.7 | -1.30 | -0.77 | -0.99 | -0.02 | 1.35 | 0.93 | 1.34 | -0.14 | 0.528 | 1.141 | 112.13 | 41.9 |
| 9.8 | -1.22 | -0.70 | -0.95 | -0.01 | 1.26 | 0.92 | 1.20 | -0.14 | 0.511 | 1.104 | 109.66 | 41.5 |
| 9.9 | -1.16 | -0.66 | -0.90 | 0.01 | 1.18 | 0.89 | 1.13 | -0.12 | 0.497 | 1.073 | 107.70 | 41.2 |
| 10.0 | -1.09 | -0.60 | -0.85 | 0.03 | 1.08 | 0.88 | 1.01 | -0.09 | 0.477 | 1.038 | 105.18 | 41.2 |
| 10.1 | -1.01 | -0.57 | -0.73 | -0.01 | 1.02 | 0.83 | 0.93 | -0.05 | 0.466 | 0.993 | 101.63 | 40.2 |
| 10.2 | -0.92 | -0.46 | -0.64 | -0.03 | 0.98 | 0.83 | 0.86 | -0.07 | 0.469 | 0.946 | 97.83 | 38.2 |
| 10.3 | -0.88 | -0.44 | -0.53 | -0.02 | 0.91 | 0.79 | 0.80 | -0.08 | 0.457 | 0.911 | 95.07 | 37.7 |
| 10.4 | -0.75 | -0.38 | -0.39 | -0.01 | 0.82 | 0.73 | 0.75 | -0.07 | 0.453 | 0.844 | 88.93 | 35.5 |
| 10.5 | -0.64 | -0.29 | -0.25 | -0.01 | 0.81 | 0.68 | 0.77 | -0.06 | 0.478 | 0.788 | 83.84 | 31.6 |
| 10.6 | -0.51 | -0.18 | -0.11 | -0.02 | 0.78 | 0.66 | 0.76 | -0.05 | 0.507 | 0.724 | 77.82 | 27.4 |
| 10.7 | -0.38 | -0.06 | 0.08 | -0.03 | 0.79 | 0.65 | 0.83 | -0.06 | 0.568 | 0.666 | 72.25 | 22.2 |
| 10.8 | -0.22 | 0.05 | 0.13 | -0.04 | 0.87 | 0.65 | 1.05 | -0.07 | 0.650 | 0.661 | 72.40 | 18.4 |
| 10.9 | -0.26 | 0.16 | 0.06 | -0.02 | 1.08 | 0.72 | 1.25 | -0.09 | 0.709 | 0.717 | 79.25 | 17.6 |
| 11.0 | -0.39 | 0.19 | -0.21 | 0.00 | 1.08 | 0.80 | 1.35 | -0.12 | 0.689 | 0.783 | 87.30 | 20.5 |
| 11.1 | -0.48 | 0.27 | -0.26 | 0.07 | 0.93 | 0.79 | 1.04 | -0.08 | 0.622 | 0.736 | 82.85 | 21.8 |
| 11.2 | -0.29 | 0.37 | -0.12 | 0.03 | 0.84 | 0.92 | 0.96 | -0.03 | 0.667 | 0.678 | 76.93 | 18.8 |
| 11.3 | -0.25 | 0.27 | -0.05 | 0.01 | 0.85 | 0.94 | 0.98 | -0.04 | 0.676 | 0.684 | 78.32 | 18.2 |
| 11.4 | -0.20 | 0.34 | -0.09 | 0.01 | 0.83 | 0.89 | 0.96 | -0.02 | 0.675 | 0.662 | 76.47 | 17.6 |
| 11.5 | -0.09 | 0.40 | -0.01 | -0.05 | 0.86 | 0.95 | 0.95 | -0.04 | 0.715 | 0.644 | 75.05 | 15.6 |
| 12.0 | 0.13 | 0.52 | 0.17 | 0.09 | 0.83 | 1.08 | 0.86 | -0.06 | 0.786 | 0.588 | 71.49 | 11.8 |
| 12.5 | 0.14 | 0.90 | 0.40 | 0.03 | 1.03 | 1.53 | 0.94 | 0.10 | 0.933 | 0.624 | 79.02 | 10.6 |
| 13.0 | 0.02 | -0.02 | 0.45 | -0.04 | 1.04 | 1.78 | 1.04 | 0.02 | 0.848 | 0.756 | 99.64 | 15.1 |
| 13.5 | 0.00 | -0.28 | 0.35 | -0.03 | 0.95 | 1.28 | 1.25 | -0.05 | 0.770 | 0.753 | 102.99 | 17.4 |
| 14.0 | 0.07 | -0.19 | 0.20 | -0.05 | 0.84 | 1.09 | 1.29 | -0.04 | 0.744 | 0.724 | 102.80 | 17.1 |
| 14.5 | 0.17 | -0.21 | 0.08 | -0.02 | 0.87 | 1.18 | 1.25 | -0.09 | 0.747 | 0.737 | 108.38 | 17.0 |
| 15.0 | 0.46 | 0.08 | 0.35 | 0.03 | 0.76 | 1.02 | 1.13 | -0.05 | 0.810 | 0.599 | 91.07 | 11.1 |
| 15.5 | 0.68 | 0.06 | 0.24 | 0.05 | 1.03 | 1.10 | 1.24 | 0.05 | 0.865 | 0.649 | 101.90 | 11.9 |
| 16.0 | 0.42 | -0.12 | 0.15 | -0.02 | 1.51 | 0.92 | 1.40 | -0.04 | 0.847 | 0.753 | 122.12 | 16.1 |
| 16.5 | 0.04 | -0.13 | -0.24 | -0.01 | 1.21 | 0.96 | 1.22 | -0.02 | 0.717 | 0.790 | 132.08 | 19.9 |
| 17.0 | -0.22 | -0.19 | -0.38 | 0.11 | 1.16 | 0.89 | 0.92 | 0.06 | 0.618 | 0.803 | 138.33 | 24.6 |
| 17.5 | -0.30 | -0.17 | -0.29 | -0.05 | 0.89 | 0.68 | 0.65 | -0.02 | 0.514 | 0.721 | 127.88 | 27.1 |
| 18.0 | -0.32 | -0.22 | -0.27 | 0.05 | 0.57 | 0.53 | 0.55 | 0.02 | 0.416 | 0.665 | 121.31 | 32.0 |
| 18.5 | -0.21 | -0.12 | -0.12 | -0.01 | 0.44 | 0.33 | 0.38 | 0.01 | 0.362 | 0.531 | 99.50 | 32.2 |
| 19.0 | -0.08 | 0.05 | 0.01 | -0.01 | 0.32 | 0.26 | 0.32 | -0.01 | 0.381 | 0.394 | 75.94 | 26.1 |
| 19.5 | 0.02 | 0.14 | 0.06 | 0.01 | 0.25 | 0.26 | 0.28 | -0.01 | 0.419 | 0.317 | 62.59 | 21.0 |
| 20.0 | 0.12 | 0.21 | 0.14 | 0.01 | 0.21 | 0.24 | 0.24 | 0.00 | 0.468 | 0.247 | 50.00 | 15.8 |
| 20.5 | 0.19 | 0.27 | 0.21 | 0.01 | 0.18 | 0.23 | 0.23 | 0.01 | 0.515 | 0.205 | 42.65 | 12.1 |
| 21.0 | 0.25 | 0.24 | 0.26 | 0.01 | 0.18 | 0.26 | 0.20 | 0.00 | 0.539 | 0.199 | 42.44 | 10.5 |
| 21.5 | 0.30 | 0.30 | 0.29 | 0.01 | 0.15 | 0.20 | 0.19 | 0.00 | 0.568 | 0.159 | 34.71 | 8.6 |
| 22.0 | 0.34 | 0.35 | 0.34 | -0.01 | 0.15 | 0.18 | 0.17 | 0.01 | 0.604 | 0.138 | 30.70 | 6.8 |

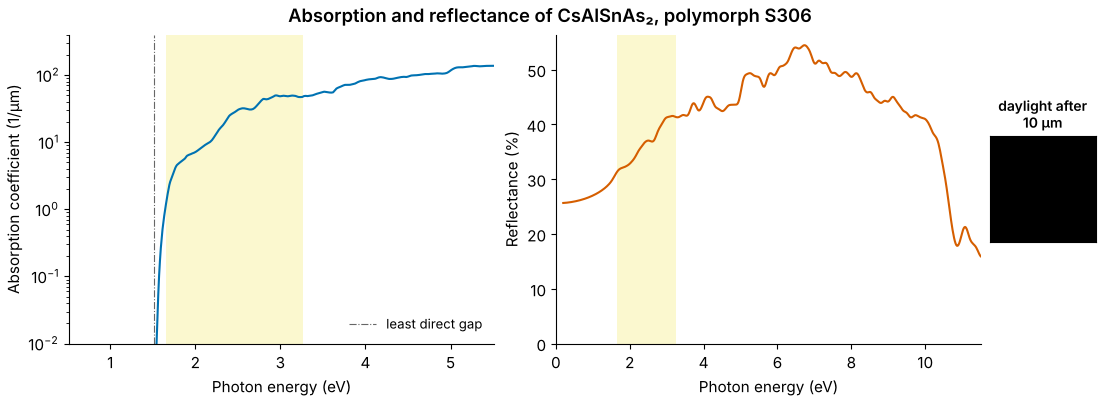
The absorption coefficient of the mean permittivity (left), and the reflectance face on as a mean over polarisations, smoothed by 0.05 eV (middle), moved up by 0.22 eV to HSE06's gap. Yellow marks the visible range. The square is the colour of daylight after 10 µm of the crystal, with no loss to reflection.

Daylight that has passed 10 µm of the crystal has the CIELAB coordinates L* 0, a* 0, b* 0, which is black. With no shift it has L* 0, a* 0, b* 0, which is black. Daylight and the eye are the CIE's standards, D65 and the observer of 1931.

These are the most prominent peaks of the mean ε₂ between bands below 12 eV, after smoothing by 0.1 eV. The shares are those of the transitions within 0.25 eV of each, by the shells on which they start and end.

| Energy (eV) | ε₂ | Largest shares |
| --- | --- | --- |
| 2.90 | 11.06 | As p → Sn p 29% and As p → As p 14% |
| 4.00 | 12.74 | As p → Sn p 21% and As p → As p 13% |

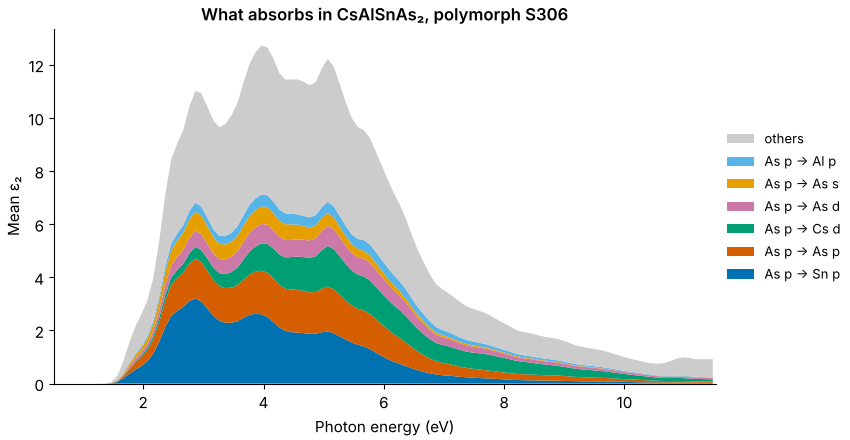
The mean ε₂, moved up by 0.22 eV to HSE06's gap, smoothed by 0.1 eV and split by the shells on which its transitions start and end. The shares are those at the coarser mesh's points, by the states' weights in the atoms' spheres.

#### Energy loss and films

A fast electron loses energy in proportion to −Im(1/ε), which peaks at a plasmon, where ε₁ passes through zero. A peak at which ε₁ stays far from zero comes from transitions between bands, and the main plasmon can lie above the range shown. Local fields, which are left out, move such peaks, and transitions above 30 eV count here only by their static part.

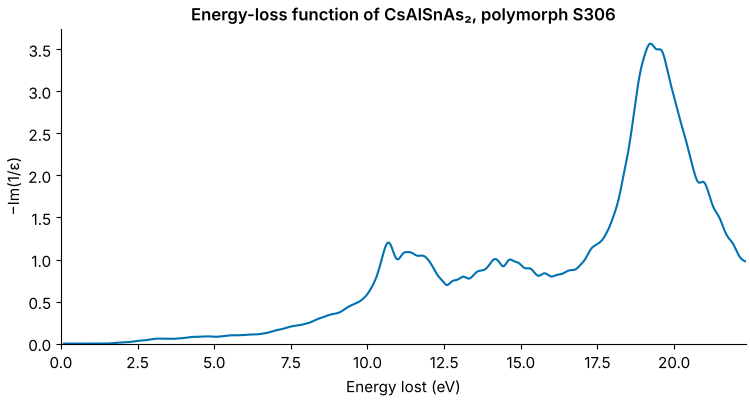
The loss function of the mean permittivity, as fast electrons would see it at small angles, moved up by 0.22 eV to HSE06's gap, smoothed by 0.1 eV.

| Peak (eV) | −Im(1/ε) | ε₁ there | ε₂ there |
| --- | --- | --- | --- |
| 10.68 | 1.20 | -0.15 | 0.74 |
| 19.24 | 3.57 | 0.04 | 0.27 |

A free-standing film of thickness d passes the share |(1 − r²) e^(iδ) / (1 − r² e^(2iδ))|² of the light, with r = (√ε − 1)/(√ε + 1) and δ = 2π √ε d/λ. The table gives it in %, for the mean permittivity.

| Wavelength (nm) | 50 nm | 200 nm | 1000 nm |
| --- | --- | --- | --- |
| 193 | 0.0 | 0.0 | 0.0 |
| 248 | 0.2 | 0.0 | 0.0 |
| 355 | 3.1 | 0.0 | 0.0 |
| 405 | 4.5 | 0.0 | 0.0 |
| 486 | 9.2 | 0.1 | 0.0 |
| 589 | 21.7 | 6.6 | 0.0 |
| 656 | 22.1 | 12.8 | 0.1 |
| 1064 | 40.6 | 52.3 | 77.0 |
| 1550 | 58.3 | 61.9 | 92.0 |
| 2500 | 78.2 | 34.1 | 34.2 |

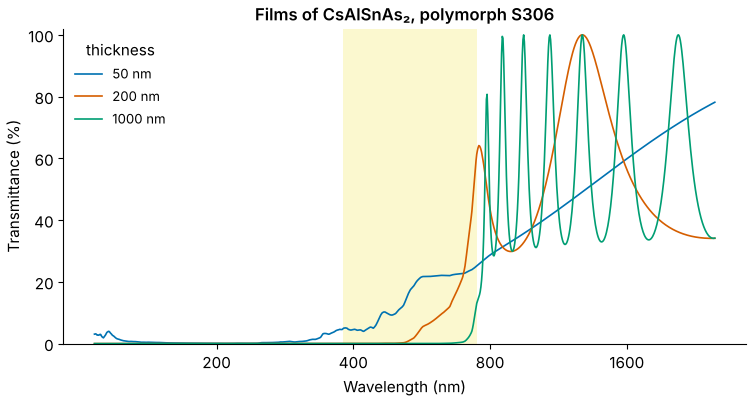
The transmittance of free-standing films of fine grains, with their interference fringes, moved up by 0.22 eV to HSE06's gap. Yellow marks the visible range.

#### Refractive index

Under the gap the principal indices are the roots of the tensor's eigenvalues, and the birefringence is the greatest less the least. The lattice's part, which lowers the index in the infrared, is left out.

| Wavelength (nm) | Least | Middle | Greatest | Mean | Birefringence |
| --- | --- | --- | --- | --- | --- |
| 1064 | 2.857 | 3.079 | 3.764 | 3.233 | 0.907 |
| 1550 | 2.794 | 3.013 | 3.593 | 3.134 | 0.799 |
| 2500 | 2.765 | 2.981 | 3.515 | 3.087 | 0.750 |
| 5000 | 2.752 | 2.966 | 3.482 | 3.067 | 0.730 |

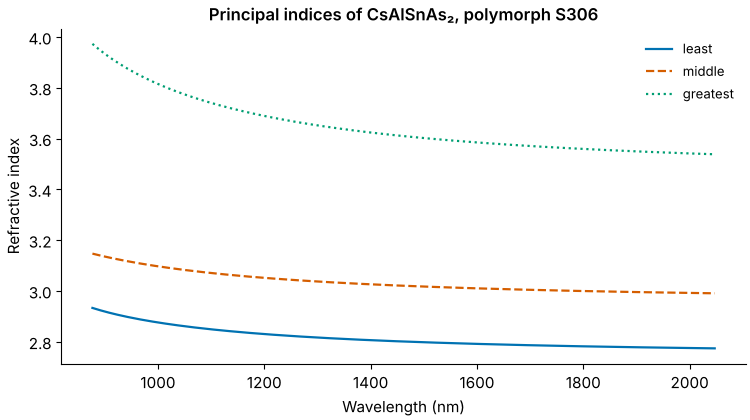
The three principal refractive indices where the crystal doesn't absorb by direct transitions, moved up by 0.22 eV to HSE06's gap. The lattice's part is left out.

Up to 1.14 eV the mean permittivity fits Sellmeier's form n² = 4.8968 + 4.5601 λ²/(λ² − 0.22710), with λ in µm, and misses by 4.2e-04 as a root mean square. From it come the group index, n − λ dn/dλ, and the dispersion of the group velocity, λ³/(2πc²) d²n/dλ². The lattice's part, which turns the dispersion negative in the infrared, is left out.

| Wavelength (nm) | Index | Group index | Dispersion (fs²/mm) |
| --- | --- | --- | --- |
| 1550 | 3.152 | 3.318 | 1541 |
| 2500 | 3.103 | 3.161 | 797 |

#### Excitons

The gap is indirect, so this is the exciton between the two band edges, and not the one that light makes directly. The band structure's run gave the edges' curvatures along x, y and z, as inverse masses in units of the free electron's: 1.690, 0.850, 0.420 for holes and 1.449, 7.318, 1.417 for electrons. Their means are 0.987 and 3.395, so the reduced mass is μ = 1/(0.987 + 3.395) = 0.228. With the electronic permittivity ε = 9.46, the hydrogen model binds an exciton by 13.606 eV × μ/ε² = 35 meV, at a radius of 0.529 Å × ε/μ = 21.9 Å. The model leaves out the masses' anisotropy, and the lattice's own screening, which would lower the binding. kT at 300 K is 25.9 meV.

#### As a solar absorber

A film of thickness d with a mirror behind it absorbs the share 1 − exp(−2αd) of each energy in the standard spectrum AM1.5G (ASTM G173, 1000 W/m²), which gives its short-circuit current J. Its dark current is taken as the emission of a perfect absorber with its gap of 1.1357 eV, without spin–orbit coupling, at 300 K: J₀ = 2πq (kT)³ (x² + 2x + 2) exp(−x)/(h³c²) = 4.61e-14 mA/cm², with q the electron's charge and x the gap over kT. So a weak edge lowers the current, and isn't allowed to raise the open-circuit voltage, V = kT ln(J/J₀ + 1)/q. The efficiency is the greatest power on the diode's curve, J × V × the fill factor, over the sunlight's. All the sunlight above the gap would give 43.1 mA/cm² and 33.5%, which is Shockley and Queisser's limit. Defects, reflection and transport are left out.

| Thickness (nm) | J (mA/cm²) | Share of the light above the gap (%) | V (V) | Fill factor | Efficiency (%) |
| --- | --- | --- | --- | --- | --- |
| 50 | 15.56 | 36 | 0.865 | 0.868 | 11.7 |
| 100 | 19.38 | 45 | 0.871 | 0.869 | 14.7 |
| 200 | 22.37 | 52 | 0.874 | 0.869 | 17.0 |
| 500 | 24.52 | 57 | 0.877 | 0.870 | 18.7 |
| 1000 | 25.37 | 59 | 0.877 | 0.870 | 19.4 |
| 2000 | 25.99 | 60 | 0.878 | 0.870 | 19.8 |
| 5000 | 26.61 | 62 | 0.879 | 0.870 | 20.3 |

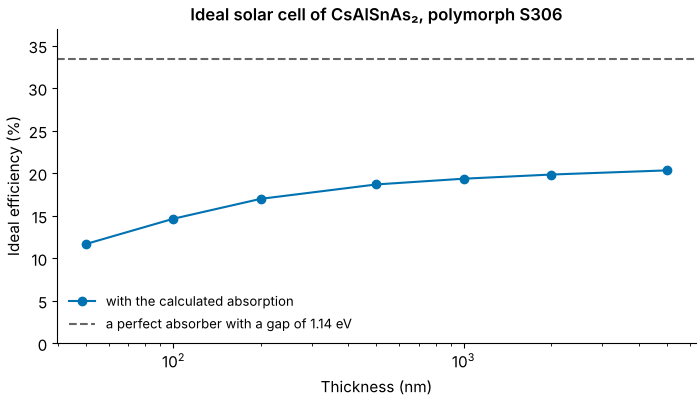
An ideal solar cell's efficiency against the film's thickness, with two passes of the light and a perfect absorber's dark current.

#### Error bars

Each value was found again from the coarser mesh's spectrum, and with the gap raised by its own error bar. Its error bar is the root of the sum of the two changes' squares. That covers the sampling of the Brillouin zone alone. The last column has each value with r²SCAN+rVV10's own gap, and so shows how much it hangs on the functional. Neither covers excitons, local fields or the lattice's motion.

|  | Finer mesh | Coarser mesh | Gap raised by its error bar | ± | With no shift |
| --- | --- | --- | --- | --- | --- |
| Mean electronic permittivity after the shift | 9.456 | 9.354 | 9.446 | 0.103 | 9.975 |
| Least principal permittivity | 7.551 | 7.547 | 7.544 | 0.008 | 7.882 |
| Greatest principal permittivity | 12.048 | 11.681 | 12.032 | 0.367 | 12.859 |
| Mean index at 1064 nm | 3.2334 | 3.2084 | 3.2308 | 0.0252 | 3.3720 |
| Birefringence at 1064 nm without local fields | 0.9067 | 0.8226 | 0.9044 | 0.0841 | 1.0355 |
| Energy at which absorption first reaches 1 per µm (eV) | 1.645 | 1.715 | 1.650 | 0.069 | 1.435 |
| Absorption 0.5 eV above the least direct gap (1/µm) | 7.31 | 6.13 | 7.33 | 1.18 | 6.47 |
| Absorption 1 eV above the least direct gap (1/µm) | 30.95 | 44.64 | 31.02 | 13.69 | 28.12 |
| Ideal solar efficiency of a 500 nm film (%) | 18.69 | 16.92 | 18.68 | 1.77 | 18.16 |
| Ideal solar efficiency of a 2 µm film (%) | 19.85 | 18.36 | 19.84 | 1.49 | 19.32 |
| Solar limit of a perfect absorber with the same gap (%) | 33.47 | 33.47 | 33.48 | 0.02 | 30.24 |
| Reflectance at 589 nm (%) | 33.59 | 33.40 | 33.54 | 0.19 | 36.05 |

The error bar of HSE06's gaps is the 0.0048 eV between its two meshes, and covers the mesh alone.

#### Limits

The least gap is 0.38 eV under the least direct one, and absorption between the two, which needs a phonon, is left out.

The shift rests on HSE06. Another hybrid can give another gap, which the error bars don't cover.

Tetrahedra give too little absorption just above a light band's edge, and that converges slowly with the mesh. So the onset may be too high, and any thin film's efficiency too low, by more than their error bars.

Local fields differ between the axes, so they can change the birefringence by far more than its error bar here. A self-consistent response to a field includes them, and this spectrum doesn't.



Further known sources of error: the limited number of empty bands.

## Carrier masses of CsAlSnAs2 (S306)

The bands are VASP's, in r²SCAN, with a Hubbard U where the polymorph has one.

The values are those of state S306, which stands for the polymorph.

### The bands

The cell, in Å, is the one relaxed in r²SCAN+rVV10, with 10 atoms. Tensors below are in its Cartesian frame, directions in square brackets are the nearest short multiples of its vectors, within 8°, and k-points are fractions of its reciprocal vectors.

```
    0.0000    -4.0244     0.0000
   -7.5637     2.0122     0.0339
    0.5221     0.0000    -9.9984
```

The density was found in r²SCAN with spin–orbit coupling, in VASP, with plane waves to 500 eV on a 7×7×3 mesh. rVV10, which serves the forces, is left out.

VASP printed these iterations, with the energy, its change and the residuals:

```
       N       E                     dE             d eps       ncg     rms          rms(c)
DAV:   1    -0.181328973277E+03   -0.18133E+03   -0.34610E+00 18048   0.148E+01    0.314E+00
DAV:   2    -0.181306327432E+03    0.22646E-01   -0.36970E-01 20720   0.773E+00    0.260E+00
DAV:   3    -0.181271351320E+03    0.34976E-01   -0.18226E-01 20968   0.390E+00    0.144E+00
DAV:   4    -0.181280635546E+03   -0.92842E-02   -0.63544E-02 21716   0.167E+00    0.989E-01
DAV:   5    -0.181281506124E+03   -0.87058E-03   -0.10486E-02 21528   0.133E+00    0.514E-01
DAV:   6    -0.181281646859E+03   -0.14073E-03   -0.33808E-03 19840   0.434E-01    0.258E-01
DAV:   7    -0.181281548200E+03    0.98659E-04   -0.86543E-04 18804   0.512E-01    0.513E-02
DAV:   8    -0.181281572256E+03   -0.24056E-04   -0.14393E-04 12032   0.173E-01    0.511E-02
DAV:   9    -0.181281529138E+03    0.43118E-04   -0.45965E-05  9612   0.137E-01    0.321E-02
DAV:  10    -0.181281554448E+03   -0.25310E-04   -0.28359E-05  8786   0.170E-01    0.179E-02
DAV:  11    -0.181281550159E+03    0.42895E-05   -0.22278E-05  8584   0.112E-01    0.102E-02
DAV:  12    -0.181281546315E+03    0.38437E-05   -0.17603E-05  8458   0.122E-01    0.505E-03
DAV:  13    -0.181281551618E+03   -0.53027E-05   -0.10513E-05  8232   0.927E-02    0.121E-02
DAV:  14    -0.181281546473E+03    0.51447E-05   -0.92982E-06  8044   0.726E-02    0.587E-03
DAV:  15    -0.181281543496E+03    0.29769E-05   -0.79474E-06  8032   0.823E-02    0.151E-03
DAV:  16    -0.181281544372E+03   -0.87581E-06   -0.68189E-06  8048   0.635E-02
   1 F= -.18128154E+03 E0= -.18128154E+03  d E =-.392421E-20  mag=    -0.0000    -0.0000    -0.0000
```

Transport needs the bands' slopes within a few kT of each edge, which a uniform mesh smooths over where a valley is narrow. So the levels were found on a 10×10×4 mesh, and its spacing was then halved, up to three times, wherever a band bends sharply near an edge. That gave 165 distinct k-points, 117 of them on the uniform mesh. 6 valence and 4 conduction bands come within 1.2 eV of the edges, and BoltzTraP2 fitted each by a Fourier series that reaches 139 Å in real space. The density, the levels and the fit took 8077 s on 16 CPUs (Intel Xeon).

These are the levels in eV that VASP returned at the 139 k-points that come nearest to either edge, with the nearest first. V1 is the highest valence level and C1 the lowest conduction level, and each stands for a pair of spinors.

| k | V3 | V2 | V1 | C1 | C2 | C3 |
| --- | --- | --- | --- | --- | --- | --- |
| (0, 0.5, 0) | 2.2633 | 2.5710 | 2.8058 | 4.0744 | 4.4572 | 5.1920 |
| (0, 0.45, 0) | 2.2604 | 2.5861 | 2.8079 | 4.0832 | 4.4603 | 5.1947 |
| (0.1, 0, 0) | 2.3805 | 2.5401 | 3.1427 | 4.7134 | 5.2351 | 5.4763 |
| (0, 0.45, −0.125) | 2.2750 | 2.6253 | 2.8058 | 4.1012 | 4.3743 | 5.0433 |
| (0, 0.5, 0.125) | 2.2688 | 2.5906 | 2.7959 | 4.1028 | 4.3876 | 5.0551 |
| (0, 0.4, 0) | 2.2527 | 2.6256 | 2.8151 | 4.1100 | 4.4702 | 5.2039 |
| (0, 0, 0) | 2.4252 | 2.7870 | 3.1267 | 4.5637 | 4.7694 | 5.1498 |
| (0, 0.4, −0.125) | 2.2795 | 2.6786 | 2.8270 | 4.1173 | 4.3714 | 5.0392 |
| (0, 0.45, 0.125) | 2.2590 | 2.5866 | 2.7920 | 4.1203 | 4.4081 | 5.0736 |
| (0, 0.45, −0.25) | 2.2626 | 2.6189 | 2.7802 | 4.1262 | 4.3792 | 4.8407 |
| (0.2, −0.1, 0) | 2.1123 | 2.3956 | 3.1085 | 4.8219 | 5.0948 | 5.9054 |
| (0, 0.4, −0.25) | 2.2547 | 2.6665 | 2.8175 | 4.1334 | 4.3740 | 4.8396 |
| (0, 0.5, 0.25) | 2.2706 | 2.5800 | 2.7615 | 4.1358 | 4.3960 | 4.8472 |
| (0, 0.4, 0.125) | 2.2445 | 2.6093 | 2.7933 | 4.1524 | 4.4335 | 5.0976 |
| (0, 0.35, −0.125) | 2.2874 | 2.7252 | 2.8702 | 4.1525 | 4.3819 | 5.0427 |
| (0.1, 0, −0.25) | 2.2041 | 2.5386 | 3.0851 | 4.5856 | 5.1542 | 5.4015 |
| (0, 0.35, 0) | 2.2436 | 2.6753 | 2.8309 | 4.1551 | 4.4878 | 5.2220 |
| (0, 0.1, 0) | 2.3973 | 2.7813 | 3.0799 | 4.5074 | 4.7025 | 5.2332 |
| (0, 0.45, 0.25) | 2.2750 | 2.5710 | 2.7529 | 4.1582 | 4.4207 | 4.8594 |
| (0, 0.35, −0.25) | 2.2512 | 2.6999 | 2.8779 | 4.1616 | 4.3828 | 4.8429 |
| (0.1, 0.1, −0.25) | 2.1545 | 2.5422 | 3.0750 | 4.5337 | 5.1004 | 5.3141 |
| (0.2, 0, 0) | 2.1087 | 2.3737 | 3.0712 | 4.8100 | 5.1097 | 5.9103 |
| (0, 0.1, −0.25) | 2.3693 | 2.7339 | 3.0692 | 4.4485 | 4.6295 | 4.8895 |
| (0, 0.45, −0.375) | 2.3799 | 2.5464 | 2.7201 | 4.1708 | 4.6245 | 4.6773 |
| (0, 0.5, 0.375) | 2.3778 | 2.5216 | 2.6988 | 4.1762 | 4.6363 | 4.6728 |
| (0.1, 0.1, 0) | 2.3445 | 2.5117 | 3.0541 | 4.6617 | 5.0764 | 5.6206 |
| (0, 0.4, −0.375) | 2.3777 | 2.5841 | 2.7589 | 4.1873 | 4.6210 | 4.6790 |
| (0, 0.2, −0.25) | 2.3146 | 2.7330 | 3.0496 | 4.3432 | 4.5068 | 4.8589 |
| (0, 0.4, 0.25) | 2.2760 | 2.5909 | 2.7518 | 4.1898 | 4.4495 | 4.8770 |
| (0, 0.35, 0.125) | 2.2286 | 2.6461 | 2.8010 | 4.1972 | 4.4631 | 5.1255 |
| (0, 0.45, 0.375) | 2.3764 | 2.5282 | 2.6911 | 4.1993 | 4.6503 | 4.6703 |
| (0, 0.3, −0.125) | 2.3059 | 2.7514 | 2.9349 | 4.2059 | 4.4080 | 5.0518 |
| (0, 0.3, −0.25) | 2.2593 | 2.7180 | 2.9467 | 4.2113 | 4.4068 | 4.8485 |
| (0.1, 0, 0.25) | 2.2565 | 2.4961 | 3.0262 | 4.5922 | 5.1170 | 5.5310 |
| (0.2, −0.1, 0.25) | 1.9931 | 2.4782 | 3.0257 | 4.6832 | 5.0948 | 5.6367 |
| (0, 0.3, 0) | 2.2449 | 2.7188 | 2.8615 | 4.2169 | 4.5143 | 5.2495 |
| (0, 0.5, 0.5) | 2.4334 | 2.5030 | 2.6537 | 4.2203 | 4.5761 | 5.0015 |
| (0, 0.35, −0.375) | 2.3745 | 2.6131 | 2.8130 | 4.2279 | 4.6245 | 4.6790 |
| (0.2, 0, −0.25) | 1.9349 | 2.5088 | 3.0087 | 4.6719 | 5.1236 | 5.6806 |
| (0, 0, 0.25) | 2.3899 | 2.7246 | 3.0071 | 4.4879 | 4.6544 | 4.9739 |
| (0.05, 0.45, 0) | 2.2582 | 2.5647 | 2.7168 | 4.2316 | 4.5061 | 5.3197 |
| (0, 0.45, 0.5) | 2.4492 | 2.5032 | 2.6646 | 4.2319 | 4.5756 | 4.9931 |
| (0, 0.4, 0.375) | 2.3823 | 2.5554 | 2.6964 | 4.2355 | 4.6430 | 4.6922 |
| (0.05, 0.4, 0) | 2.2525 | 2.5884 | 2.7272 | 4.2495 | 4.5127 | 5.3270 |
| (0.1, 0.2, −0.25) | 2.1076 | 2.5209 | 2.9874 | 4.4675 | 4.9495 | 5.3491 |
| (0, 0.3, 0.125) | 2.2266 | 2.6839 | 2.8185 | 4.2520 | 4.4977 | 5.1552 |
| (0.2, 0, 0.25) | 2.0406 | 2.4048 | 2.9825 | 4.6830 | 5.0991 | 5.6033 |
| (0.05, 0.45, −0.125) | 2.2567 | 2.5882 | 2.7221 | 4.2575 | 4.4284 | 5.1946 |
| (0.05, 0.4, −0.125) | 2.2644 | 2.6194 | 2.7492 | 4.2633 | 4.4237 | 5.1892 |
| (0, 0.4, 0.5) | 2.4771 | 2.5059 | 2.6963 | 4.2661 | 4.5728 | 4.9708 |
| (0, 0.3, 0.25) | 2.2838 | 2.6527 | 2.7750 | 4.2663 | 4.5154 | 4.9241 |
| (0.05, 0.45, 0.125) | 2.2478 | 2.5736 | 2.7135 | 4.2670 | 4.4426 | 5.2070 |
| (0, 0.2, 0) | 2.3201 | 2.7636 | 2.9693 | 4.3698 | 4.5957 | 5.3104 |
| (0.05, 0.4, −0.25) | 2.2107 | 2.6018 | 2.7534 | 4.2729 | 4.4428 | 4.9991 |
| (0.2, 0.1, 0) | 2.0964 | 2.3238 | 2.9634 | 4.7838 | 5.1443 | 5.9184 |
| (0.05, 0.45, −0.25) | 2.2172 | 2.5738 | 2.7123 | 4.2791 | 4.4448 | 5.0027 |
| (0.05, 0.35, −0.25) | 2.2104 | 2.6225 | 2.8204 | 4.2808 | 4.4552 | 4.9998 |
| (0.05, 0.35, −0.125) | 2.2738 | 2.6464 | 2.8047 | 4.2839 | 4.4329 | 5.1907 |
| (0.05, 0.35, 0) | 2.2445 | 2.6215 | 2.7535 | 4.2849 | 4.5268 | 5.3433 |
| (0, 0.25, 0) | 2.2747 | 2.7470 | 2.9101 | 4.2910 | 4.5504 | 5.2831 |
| (0.05, 0.45, 0.25) | 2.2226 | 2.5563 | 2.6953 | 4.2956 | 4.4595 | 5.0115 |
| (0.2, 0.1, −0.25) | 1.8919 | 2.4902 | 2.9377 | 4.6565 | 5.1831 | 5.6942 |
| (0, 0.25, 0.125) | 2.2570 | 2.7139 | 2.8503 | 4.3129 | 4.5379 | 5.1820 |
| (0.1, 0.1, 0.25) | 2.2894 | 2.4360 | 2.9234 | 4.5578 | 5.0631 | 5.5331 |
| (0.05, 0.3, −0.125) | 2.2901 | 2.6624 | 2.8806 | 4.3169 | 4.4604 | 5.1974 |
| (0, 0.35, 0.5) | 2.4909 | 2.5167 | 2.7422 | 4.3213 | 4.5649 | 4.9412 |
| (0, 0.1, 0.25) | 2.3658 | 2.7071 | 2.9093 | 4.4344 | 4.6420 | 5.0048 |
| (0.05, 0.35, 0.125) | 2.2226 | 2.6066 | 2.7307 | 4.3289 | 4.4899 | 5.2513 |
| (0.1, 0.2, 0) | 2.2745 | 2.4820 | 2.9078 | 4.5895 | 4.9225 | 5.7247 |
| (0.05, 0.45, −0.375) | 2.2765 | 2.4979 | 2.6644 | 4.3333 | 4.6848 | 4.8273 |
| (0.05, 0.3, 0) | 2.2435 | 2.6470 | 2.8015 | 4.3360 | 4.5502 | 5.3694 |
| (0.05, 0.4, −0.375) | 2.2756 | 2.5192 | 2.7037 | 4.3372 | 4.6836 | 4.8270 |
| (0.05, 0.45, 0.375) | 2.2719 | 2.4906 | 2.6490 | 4.3459 | 4.6878 | 4.8311 |
| (0, 0.2, 0.25) | 2.3119 | 2.6861 | 2.8299 | 4.3476 | 4.5910 | 4.9749 |
| (0.2, 0.1, 0.25) | 2.0351 | 2.3348 | 2.8804 | 4.6580 | 5.1423 | 5.6120 |
| (0.05, 0.35, −0.375) | 2.2727 | 2.5383 | 2.7624 | 4.3614 | 4.6860 | 4.8273 |
| (0.05, 0.4, 0.375) | 2.2691 | 2.5028 | 2.6553 | 4.3704 | 4.6900 | 4.8414 |
| (0.05, 0.25, 0) | 2.2666 | 2.6620 | 2.8657 | 4.3983 | 4.5849 | 5.4029 |
| (0.3, −0.2, 0) | 1.8663 | 2.0494 | 2.8527 | 4.5595 | 4.9552 | 5.6481 |
| (0, 0.3, 0.5) | 2.4948 | 2.5291 | 2.7886 | 4.3932 | 4.5503 | 4.9127 |
| (0.05, 0.45, 0.5) | 2.3420 | 2.4417 | 2.6276 | 4.3984 | 4.7343 | 5.0197 |
| (0, 0.2, 0.5) | 2.5022 | 2.5397 | 2.8387 | 4.5025 | 4.5629 | 4.8859 |
| (0.1, 0.3, −0.25) | 2.0838 | 2.4966 | 2.8384 | 4.4234 | 4.8456 | 5.3774 |
| (0.2, 0.2, −0.25) | 1.8783 | 2.4374 | 2.8256 | 4.6341 | 5.2672 | 5.6565 |
| (0.4, −0.2, 0.5) | 1.9107 | 2.1353 | 2.4294 | 4.4170 | 5.0254 | 5.2117 |
| (0.05, 0.4, 0.5) | 2.3558 | 2.4460 | 2.6562 | 4.4185 | 4.7297 | 5.0065 |
| (0.1, 0.4, −0.25) | 2.0924 | 2.4790 | 2.6888 | 4.4199 | 4.8002 | 5.3887 |
| (0, 0.1, 0.5) | 2.5129 | 2.5370 | 2.8174 | 4.4797 | 4.6659 | 4.9304 |
| (0.05, 0.25, 0.125) | 2.2399 | 2.6396 | 2.8107 | 4.4253 | 4.5670 | 5.3136 |
| (0.1, 0.1, 0.5) | 2.1947 | 2.3715 | 2.8109 | 4.8311 | 4.9666 | 5.2681 |
| (0.2, 0.2, 0) | 2.0739 | 2.2802 | 2.8061 | 4.7554 | 5.1992 | 5.8190 |
| (0.1, 0.2, 0.25) | 2.2093 | 2.4444 | 2.8050 | 4.5149 | 4.9727 | 5.4827 |
| (0.1, 0, 0.5) | 2.2132 | 2.4011 | 2.8040 | 4.8618 | 4.9188 | 5.4204 |
| (0.4, −0.3, 0.5) | 1.9281 | 2.1016 | 2.4244 | 4.4339 | 5.0132 | 5.1981 |
| (0.3, 0, 0) | 1.8400 | 2.0396 | 2.8014 | 4.6125 | 4.9886 | 5.6232 |
| (0.2, −0.1, 0.5) | 2.1580 | 2.2896 | 2.8002 | 4.9180 | 5.0207 | 5.3734 |
| (0.1, 0.4, 0.25) | 2.1114 | 2.4701 | 2.6354 | 4.4446 | 4.8089 | 5.4030 |
| (0, 0, 0.5) | 2.5184 | 2.5333 | 2.7893 | 4.4744 | 4.6873 | 4.9804 |
| (0.1, 0.2, 0.5) | 2.1659 | 2.3384 | 2.7830 | 4.8295 | 4.9770 | 5.1284 |
| (0.3, −0.2, −0.25) | 1.8075 | 2.3594 | 2.7818 | 4.5447 | 4.8269 | 5.4327 |
| (0.05, 0.35, 0.5) | 2.3699 | 2.4521 | 2.7032 | 4.4585 | 4.7189 | 4.9846 |
| (0.2, 0, 0.5) | 2.1341 | 2.2830 | 2.7769 | 4.9258 | 5.0361 | 5.3745 |
| (0.1, 0.3, 0.25) | 2.1187 | 2.4670 | 2.6951 | 4.4781 | 4.8724 | 5.4342 |
| (0.1, 0.4, 0) | 2.2219 | 2.4431 | 2.6355 | 4.4800 | 4.7570 | 5.6559 |
| (0.3, −0.2, 0.25) | 1.8073 | 2.4113 | 2.7561 | 4.5624 | 4.8571 | 5.4556 |
| (0.3, 0, 0.25) | 1.7510 | 2.2965 | 2.7509 | 4.6000 | 4.8255 | 5.3787 |
| (0.1, 0.3, 0) | 2.2222 | 2.4597 | 2.7485 | 4.5223 | 4.8110 | 5.6993 |
| (0.2, 0.2, 0.25) | 1.9497 | 2.3170 | 2.7438 | 4.6182 | 5.2223 | 5.6666 |
| (0.4, 0, 0.5) | 1.9594 | 2.0271 | 2.4065 | 4.4957 | 4.9836 | 5.1737 |
| (0.4, −0.2, 0) | 1.5459 | 1.6068 | 2.4275 | 4.5006 | 4.9937 | 5.5137 |
| (0.3, −0.2, 0.5) | 1.9747 | 2.3151 | 2.5983 | 4.5080 | 5.0414 | 5.2967 |
| (0.2, 0.1, 0.5) | 2.0638 | 2.2706 | 2.7121 | 4.9330 | 5.0658 | 5.4049 |
| (0.2, 0.3, −0.25) | 1.8982 | 2.3725 | 2.7021 | 4.6065 | 5.3701 | 5.5766 |
| (0.4, −0.2, 0.25) | 1.4733 | 2.1989 | 2.3346 | 4.5360 | 4.8595 | 5.2987 |
| (0.1, 0.3, 0.5) | 2.1445 | 2.3157 | 2.7007 | 4.8079 | 4.9535 | 5.1058 |
| (0.3, 0.1, 0) | 1.7995 | 2.0432 | 2.6988 | 4.7387 | 5.0303 | 5.5979 |
| (0.3, 0, −0.25) | 1.7675 | 2.4273 | 2.6954 | 4.6197 | 4.9154 | 5.4392 |
| (0.4, −0.3, 0) | 1.5103 | 1.6333 | 2.4064 | 4.5454 | 5.0236 | 5.4278 |
| (0.4, −0.3, −0.25) | 1.5147 | 2.1455 | 2.3359 | 4.5649 | 4.8453 | 5.2713 |
| (0.3, 0, 0.5) | 1.9542 | 2.2951 | 2.5401 | 4.5670 | 5.0582 | 5.2911 |
| (0.3, 0.1, 0.25) | 1.6554 | 2.2423 | 2.6676 | 4.6998 | 4.8665 | 5.3513 |
| (0.4, −0.3, 0.25) | 1.4435 | 2.2147 | 2.3120 | 4.5742 | 4.8902 | 5.2895 |
| (0.2, 0.4, 0.25) | 1.9119 | 2.3290 | 2.6187 | 4.5862 | 5.4162 | 5.5611 |
| (0.5, 0.2, 0.5) | 1.6069 | 2.1885 | 2.3679 | 4.5869 | 4.8444 | 5.2656 |
| (0.2, 0.3, 0) | 2.0494 | 2.2649 | 2.6498 | 4.7318 | 5.2922 | 5.6618 |
| (0.2, 0.3, 0.25) | 1.8762 | 2.3222 | 2.6323 | 4.5891 | 5.3226 | 5.6965 |
| (0.4, 0.1, 0.5) | 1.8793 | 2.0501 | 2.3761 | 4.5926 | 4.9443 | 5.1890 |
| (0.3, 0.1, −0.25) | 1.7217 | 2.3911 | 2.6311 | 4.6919 | 4.9728 | 5.4339 |
| (0.5, 0.1, 0.5) | 1.6272 | 2.1911 | 2.3545 | 4.6154 | 4.8105 | 5.1919 |
| (0.2, 0.2, 0.5) | 1.9663 | 2.2623 | 2.6193 | 4.9225 | 5.0764 | 5.5005 |
| (0.1, 0.4, 0.5) | 2.1452 | 2.3040 | 2.6050 | 4.7697 | 4.9626 | 5.1190 |
| (0.3, 0.1, 0.5) | 1.9294 | 2.2670 | 2.4427 | 4.6434 | 5.0830 | 5.3040 |
| (0.5, 0, 0.5) | 1.6376 | 2.1931 | 2.3455 | 4.6492 | 4.7727 | 5.1570 |
| (0.4, 0, 0.25) | 1.5492 | 2.0714 | 2.3133 | 4.6503 | 4.8627 | 5.1913 |
| (0.3, 0.2, −0.25) | 1.7035 | 2.3027 | 2.5836 | 4.7426 | 5.0521 | 5.4438 |
| (0.4, 0, 0) | 1.4557 | 1.6742 | 2.3447 | 4.6590 | 5.1123 | 5.3491 |
| (0.3, 0.2, 0.25) | 1.6092 | 2.1923 | 2.5781 | 4.7291 | 5.0181 | 5.3981 |
| (0.2, 0.4, 0) | 2.0384 | 2.2666 | 2.5780 | 4.7223 | 5.3785 | 5.5517 |
| (0.4, 0.2, 0.5) | 1.7730 | 2.1033 | 2.3426 | 4.6720 | 4.9014 | 5.2818 |

BoltzTraP2 returned 3.1630 eV for the valence band's top and 4.0746 eV for the conduction band's bottom. Their difference is a gap of 0.912 eV, against 0.918 eV in the run that relaxed the cell, which had rVV10 and other settings, and no spin–orbit coupling. A semilocal gap is too narrow, and a hybrid functional widens it by mixing in exact exchange. In separate runs in our DFT code, the dielectric-dependent hybrid of r²SCAN made this state's gap 0.498 eV wider than r²SCAN did, so for transport the two sides were moved that much further apart. That matters only for carriers that heat excites across it, and leaves the masses as they are.

A series can swing between its points, so 40 further k-points beside the edges were calculated and kept out of the fit:

| k | V1 calculated | V1 fitted | C1 calculated | C1 fitted |
| --- | --- | --- | --- | --- |
| (−0.003, 0.004, 0.018) | 3.1263 | 3.1259 | 4.5632 | 4.5631 |
| (0.016, −0.011, 0.013) | 3.1277 | 3.1267 | 4.5730 | 4.5703 |
| (0.01, 0.028, −0.048) | 3.1298 | 3.1263 | 4.5532 | 4.5539 |
| (0.041, −0.023, −0.088) | 3.1274 | 3.1181 | 4.5923 | 4.5818 |
| (−0.003, 0.104, 0.018) | 3.0676 | 3.0683 | 4.5052 | 4.5048 |
| (0.016, 0.089, 0.013) | 3.0769 | 3.0769 | 4.5232 | 4.5194 |
| (0.01, 0.128, −0.048) | 3.0797 | 3.0748 | 4.4644 | 4.4640 |
| (0.041, 0.077, −0.088) | 3.1282 | 3.1165 | 4.5361 | 4.5328 |
| (−0.003, 0.404, 0.018) | 2.8120 | 2.8117 | 4.1119 | 4.1121 |
| (0.016, 0.389, 0.013) | 2.8050 | 2.8030 | 4.1317 | 4.1335 |
| (0.01, 0.428, −0.048) | 2.8083 | 2.8072 | 4.0957 | 4.0972 |
| (0.041, 0.377, −0.088) | 2.7785 | 2.7795 | 4.2199 | 4.2270 |
| (−0.003, 0.404, 0.268) | 2.7436 | 2.7432 | 4.1922 | 4.1930 |
| (0.016, 0.389, 0.263) | 2.7399 | 2.7397 | 4.2111 | 4.2120 |
| (0.01, 0.428, 0.202) | 2.7673 | 2.7674 | 4.1647 | 4.1640 |
| (0.041, 0.377, 0.162) | 2.7358 | 2.7350 | 4.2781 | 4.2764 |
| (−0.003, 0.404, −0.232) | 2.8193 | 2.8190 | 4.1317 | 4.1308 |
| (0.016, 0.389, −0.237) | 2.8197 | 2.8199 | 4.1504 | 4.1521 |
| (0.01, 0.428, −0.298) | 2.7688 | 2.7695 | 4.1423 | 4.1452 |
| (0.041, 0.377, −0.338) | 2.7595 | 2.7605 | 4.2716 | 4.2735 |
| (−0.003, −0.496, 0.018) | 2.8053 | 2.8052 | 4.0756 | 4.0757 |
| (0.016, 0.489, 0.013) | 2.7957 | 2.7940 | 4.0916 | 4.0929 |
| (0.01, −0.472, −0.048) | 2.7999 | 2.7991 | 4.0920 | 4.0932 |
| (0.041, 0.477, −0.088) | 2.7412 | 2.7387 | 4.1978 | 4.2052 |
| (−0.003, −0.496, 0.268) | 2.7545 | 2.7544 | 4.1382 | 4.1394 |
| (0.016, 0.489, 0.263) | 2.7480 | 2.7472 | 4.1561 | 4.1602 |
| (0.01, −0.472, 0.202) | 2.7845 | 2.7838 | 4.1287 | 4.1277 |
| (0.041, 0.477, 0.162) | 2.7357 | 2.7339 | 4.2285 | 4.2305 |
| (0.097, 0.004, 0.018) | 3.1368 | 3.1363 | 4.7095 | 4.7058 |
| (0.116, −0.011, 0.013) | 3.1454 | 3.1484 | 4.7348 | 4.7431 |
| (0.11, 0.028, −0.048) | 3.1370 | 3.1392 | 4.6913 | 4.7021 |
| (0.141, −0.023, −0.088) | 3.1496 | 3.1589 | 4.7141 | 4.7373 |
| (0.097, 0.004, −0.232) | 3.1027 | 3.1016 | 4.5764 | 4.5755 |
| (0.116, −0.011, −0.237) | 3.0980 | 3.1017 | 4.6004 | 4.6082 |
| (0.11, 0.028, −0.298) | 3.0361 | 3.0368 | 4.6224 | 4.6305 |
| (0.141, −0.023, −0.338) | 2.9744 | 2.9750 | 4.7098 | 4.7557 |
| (0.197, −0.096, 0.018) | 3.1121 | 3.1128 | 4.8187 | 4.8223 |
| (0.216, −0.111, 0.013) | 3.0840 | 3.0812 | 4.8226 | 4.7985 |
| (0.21, −0.072, −0.048) | 3.0875 | 3.0887 | 4.8100 | 4.7945 |
| (0.241, −0.123, −0.088) | 3.0245 | 3.0234 | 4.7596 | 4.7102 |

Over all the bands, weighted by how near each level is to its edge, the root mean square miss is 4.3 meV. The series overshoots the calculated edges by 20 meV at most.

### Valleys and band edges

A valley is a minimum of a band's distance from the gap. Minima with a barrier of under 15 meV between them count as one valley, which is placed at a point of symmetry if it holds one, and its depth is that of its lowest point. These lie within 0.3 eV of their edge. Copies are those that symmetry makes, less any that are joined in that way, and more copies or bands hold more carriers at the same energy.

| Carriers | k | Depth (eV) | Copies | Bands |
| --- | --- | --- | --- | --- |
| holes | (−0.135, 0.083, −0.056) | 0.000 | 2 | 1 |
| electrons | (0, 0.5, 0) | 0.000 | 1 | 1 |
| electrons | (0, 0.406, −0.194) | 0.252 | 2 | 1 |

The highest valence band is 1.22 eV wide among the calculated points, and the lowest conduction band 1.12 eV.

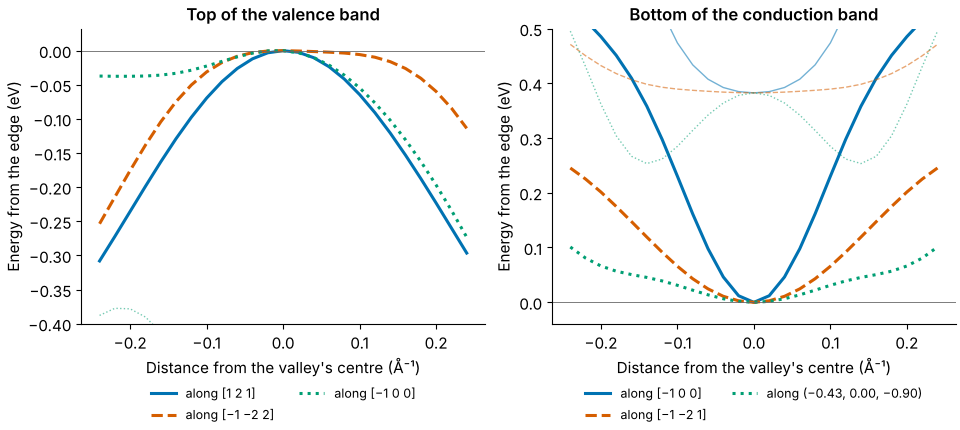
The interpolated bands of CsAlSnAs2 (S306) near each edge, in r²SCAN with spin–orbit coupling, along the three principal axes of that side's conductivity. Thick lines are the band at the edge, and thin ones any of the next three that come into view. The two panels have their own scales.

The band at the holes' edge, in eV from that edge, through k = (−0.135, 0.083, −0.056):

| Distance (Å⁻¹) | Along [1 2 1] | Along [−1 −2 2] | Along [−1 0 0] |
| --- | --- | --- | --- |
| −0.24 | −0.3081 | −0.2536 | −0.0374 |
| −0.22 | −0.2722 | −0.2145 | −0.0377 |
| −0.20 | −0.2355 | −0.1756 | −0.0377 |
| −0.18 | −0.1988 | −0.1384 | −0.0373 |
| −0.16 | −0.1630 | −0.1044 | −0.0360 |
| −0.14 | −0.1290 | −0.0748 | −0.0333 |
| −0.12 | −0.0977 | −0.0504 | −0.0288 |
| −0.10 | −0.0696 | −0.0313 | −0.0227 |
| −0.08 | −0.0456 | −0.0175 | −0.0159 |
| −0.06 | −0.0263 | −0.0084 | −0.0093 |
| −0.04 | −0.0121 | −0.0031 | −0.0038 |
| −0.02 | −0.0033 | −0.0007 | −0.0005 |
| 0.00 | −0.0002 | −0.0002 | −0.0002 |
| 0.02 | −0.0026 | −0.0007 | −0.0033 |
| 0.04 | −0.0105 | −0.0015 | −0.0103 |
| 0.06 | −0.0237 | −0.0024 | −0.0213 |
| 0.08 | −0.0418 | −0.0037 | −0.0361 |
| 0.10 | −0.0645 | −0.0059 | −0.0547 |
| 0.12 | −0.0910 | −0.0098 | −0.0767 |
| 0.14 | −0.1208 | −0.0163 | −0.1021 |
| 0.16 | −0.1532 | −0.0263 | −0.1307 |
| 0.18 | −0.1875 | −0.0406 | −0.1624 |
| 0.20 | −0.2233 | −0.0599 | −0.1969 |
| 0.22 | −0.2599 | −0.0843 | −0.2339 |
| 0.24 | −0.2965 | −0.1139 | −0.2733 |

Its rise is its mean move away from the gap at ±0.04 Å⁻¹, and a parabola has m/mₑ = 3.81 eV Å² × k² over that rise. These masses are the fitted series' at this one point, and the next section's average over all the warm carriers. A rise that is smaller than the fit's miss of 4.3 meV gives only a rough one.

| Along | Rise (meV) | Mass (mₑ) |
| --- | --- | --- |
| [1 2 1] | 11.10 | 0.55 |
| [−1 −2 2] | 2.10 | 2.9 |
| [−1 0 0] | 6.85 | 0.89 |

The band at the electrons' edge, in eV from that edge, through k = (0, 0.5, 0):

| Distance (Å⁻¹) | Along [−1 0 0] | Along [−1 −2 1] | Along (−0.43, 0.00, −0.90) |
| --- | --- | --- | --- |
| −0.24 | 0.5425 | 0.2453 | 0.1009 |
| −0.22 | 0.5150 | 0.2250 | 0.0806 |
| −0.20 | 0.4854 | 0.2014 | 0.0662 |
| −0.18 | 0.4512 | 0.1750 | 0.0567 |
| −0.16 | 0.4095 | 0.1473 | 0.0505 |
| −0.14 | 0.3583 | 0.1191 | 0.0453 |
| −0.12 | 0.2977 | 0.0915 | 0.0389 |
| −0.10 | 0.2303 | 0.0657 | 0.0309 |
| −0.08 | 0.1614 | 0.0429 | 0.0220 |
| −0.06 | 0.0978 | 0.0244 | 0.0135 |
| −0.04 | 0.0461 | 0.0108 | 0.0063 |
| −0.02 | 0.0118 | 0.0026 | 0.0015 |
| 0.00 | −0.0002 | −0.0002 | −0.0002 |
| 0.02 | 0.0118 | 0.0026 | 0.0015 |
| 0.04 | 0.0461 | 0.0108 | 0.0063 |
| 0.06 | 0.0978 | 0.0244 | 0.0135 |
| 0.08 | 0.1614 | 0.0429 | 0.0220 |
| 0.10 | 0.2303 | 0.0657 | 0.0309 |
| 0.12 | 0.2977 | 0.0915 | 0.0389 |
| 0.14 | 0.3583 | 0.1191 | 0.0453 |
| 0.16 | 0.4095 | 0.1473 | 0.0505 |
| 0.18 | 0.4512 | 0.1750 | 0.0567 |
| 0.20 | 0.4854 | 0.2014 | 0.0662 |
| 0.22 | 0.5150 | 0.2250 | 0.0806 |
| 0.24 | 0.5425 | 0.2453 | 0.1009 |

Its rises and masses are found in the same way.

| Along | Rise (meV) | Mass (mₑ) |
| --- | --- | --- |
| [−1 0 0] | 46.30 | 0.13 |
| [−1 −2 1] | 11.00 | 0.55 |
| (−0.43, 0.00, −0.90) | 6.50 | 0.94 |

### Effective masses

The mass that counts for conduction averages over every valley and band that the carriers occupy. With one time τ between collisions, σ = ne²τ/m, so the calculated σ/τ and n give the tensor 1/m without any knowledge of τ.

For holes at 300 K, BoltzTraP2 returned these densities and conductivities, with σ/τ in 10¹⁶ S/(m s):

| Fermi level into the band (eV) | Holes per cm³ | xx | xy | xz | yy | yz | zz |
| --- | --- | --- | --- | --- | --- | --- | --- |
| −0.220 | 1.38×10¹⁶ | 0.0592 | 0.0000 | 0.0242 | 0.0255 | 0.0000 | 0.0462 |
| −0.200 | 2.99×10¹⁶ | 0.1282 | 0.0000 | 0.0524 | 0.0553 | 0.0000 | 0.1002 |
| −0.180 | 6.48×10¹⁶ | 0.2779 | 0.0000 | 0.1135 | 0.1199 | 0.0000 | 0.2172 |
| −0.160 | 1.40×10¹⁷ | 0.6020 | 0.0000 | 0.2458 | 0.2597 | 0.0000 | 0.4705 |
| −0.140 | 3.04×10¹⁷ | 1.3037 | −0.0001 | 0.5324 | 0.5624 | −0.0001 | 1.0192 |
| −0.120 | 6.57×10¹⁷ | 2.8200 | −0.0002 | 1.1515 | 1.2159 | −0.0001 | 2.2054 |
| −0.100 | 1.42×10¹⁸ | 6.0849 | −0.0004 | 2.4848 | 2.6214 | −0.0003 | 4.7631 |
| −0.080 | 3.05×10¹⁸ | 13.0621 | −0.0010 | 5.3344 | 5.6167 | −0.0005 | 10.2443 |
| −0.060 | 6.47×10¹⁸ | 27.7386 | −0.0021 | 11.3297 | 11.8814 | −0.0011 | 21.8417 |
| −0.040 | 1.35×10¹⁹ | 57.6540 | −0.0043 | 23.5536 | 24.5040 | −0.0019 | 45.7620 |
| −0.020 | 2.70×10¹⁹ | 115.1950 | −0.0085 | 47.0709 | 48.2633 | −0.0030 | 92.8078 |
| 0.000 | 5.10×10¹⁹ | 215.9800 | −0.0145 | 88.2163 | 88.4347 | −0.0030 | 178.3600 |
| +0.020 | 8.87×10¹⁹ | 371.5880 | −0.0187 | 151.3270 | 147.7300 | −0.0005 | 317.8280 |

Between those rows, the 1.0×10¹⁷ holes per cm³ of a net doping of 10¹⁷ have this σ/τ, in the same unit:

```
    0.4291     0.0000     0.1752
    0.0000     0.1851     0.0000
    0.1752     0.0000     0.3354
```

Dividing by ne²/mₑ = 0.2818, also in that unit, gives 1/m in 1/mₑ:

```
    1.523     0.000     0.622
    0.000     0.657     0.000
    0.622     0.000     1.190
```

Its principal masses are 0.50 along [−1 −2 −1], 1.4 along [1 2 −2] and 1.5 along [−1 0 0]. The conductivity mass of grains side by side is their harmonic mean, 0.890 mₑ. The Fermi level lies 0.169 eV from the edge, inside the gap, where one parabolic band of free electrons would hold 3.67×10¹⁶ per cm³. The density-of-states mass is therefore (1.00×10¹⁷/3.67×10¹⁶)^(2/3) = 1.95 mₑ.

With four different tenths of the k-points left out of the fit, though never the two at the edges, the conductivity mass is 0.8712, 0.8991, 0.8925 and 0.9092. Its largest change, 0.019 mₑ, is taken as the error from the sampling.

For electrons at 300 K, BoltzTraP2 returned these densities and conductivities, with σ/τ in 10¹⁶ S/(m s):

| Fermi level into the band (eV) | Electrons per cm³ | xx | xy | xz | yy | yz | zz |
| --- | --- | --- | --- | --- | --- | --- | --- |
| −0.170 | 1.21×10¹⁶ | 0.0460 | 0.0000 | −0.0123 | 0.2615 | 0.0000 | 0.0262 |
| −0.150 | 2.63×10¹⁶ | 0.0996 | 0.0000 | −0.0266 | 0.5665 | 0.0000 | 0.0568 |
| −0.130 | 5.69×10¹⁶ | 0.2157 | 0.0000 | −0.0577 | 1.2266 | 0.0000 | 0.1229 |
| −0.110 | 1.23×10¹⁷ | 0.4664 | 0.0000 | −0.1246 | 2.6523 | 0.0000 | 0.2656 |
| −0.090 | 2.65×10¹⁷ | 1.0058 | 0.0001 | −0.2684 | 5.7189 | 0.0000 | 0.5716 |
| −0.070 | 5.69×10¹⁷ | 2.1562 | 0.0002 | −0.5739 | 12.2582 | 0.0000 | 1.2205 |
| −0.050 | 1.21×10¹⁸ | 4.5674 | 0.0004 | −1.2092 | 25.9565 | −0.0002 | 2.5641 |
| −0.030 | 2.50×10¹⁸ | 9.4537 | 0.0008 | −2.4760 | 53.6854 | −0.0007 | 5.2221 |
| −0.010 | 4.98×10¹⁸ | 18.7952 | 0.0015 | −4.8215 | 106.5740 | −0.0018 | 10.0844 |
| +0.010 | 9.37×10¹⁸ | 35.1871 | 0.0031 | −8.7027 | 198.9470 | −0.0031 | 18.0398 |
| +0.030 | 1.64×10¹⁹ | 61.1294 | 0.0052 | −14.2623 | 343.8430 | −0.0012 | 29.5547 |
| +0.050 | 2.66×10¹⁹ | 98.1581 | 0.0052 | −21.0441 | 547.4300 | 0.0063 | 44.6779 |
| +0.070 | 4.03×10¹⁹ | 146.4150 | 0.0057 | −28.0302 | 806.2020 | 0.0113 | 63.4125 |
| +0.090 | 5.74×10¹⁹ | 204.8540 | 0.0119 | −34.0123 | 1108.7200 | 0.0034 | 85.6734 |
| +0.110 | 7.77×10¹⁹ | 271.8680 | 0.0160 | −38.0414 | 1440.4900 | −0.0137 | 110.9620 |

Between those rows, the 1.0×10¹⁷ electrons per cm³ of a net doping of 10¹⁷ have this σ/τ, in the same unit:

```
    0.3794     0.0000    -0.1014
    0.0000     2.1574     0.0000
   -0.1014     0.0000     0.2161
```

Dividing by ne²/mₑ = 0.2818, also in that unit, gives 1/m in 1/mₑ:

```
    1.346     0.000    -0.360
    0.000     7.656     0.000
   -0.360     0.000     0.767
```

Its principal masses are 0.13 along [−1 0 0], 0.66 along [−1 −2 1] and 1.7 along (0.43, 0.00, 0.90). The conductivity mass of grains side by side is their harmonic mean, 0.307 mₑ. The Fermi level lies 0.115 eV from the edge, inside the gap, where one parabolic band of free electrons would hold 2.94×10¹⁷ per cm³. The density-of-states mass is therefore (1.00×10¹⁷/2.94×10¹⁷)^(2/3) = 0.487 mₑ.

With four different tenths of the k-points left out of the fit, though never the two at the edges, the conductivity mass is 0.3043, 0.3075, 0.3081 and 0.3074. Its largest change, 0.0028 mₑ, is taken as the error from the sampling. BoltzTraP2's four fits and sums, for both carriers, took 18 s on 4 CPUs (AMD EPYC).

Hotter carriers reach further from the edge, where a band is no longer a parabola and other valleys begin:

| Carriers | T (K) | Lightest | Middle | Heaviest | Conductivity mass | Density-of-states mass |
| --- | --- | --- | --- | --- | --- | --- |
| holes | 300 | 0.500 | 1.40 | 1.52 | 0.890 | 1.95 |
| holes | 600 | 0.542 | 1.24 | 1.74 | 0.930 | 1.78 |
| holes | 900 | 0.624 | 1.25 | 1.78 | 1.01 | 1.69 |
| electrons | 300 | 0.131 | 0.659 | 1.68 | 0.307 | 0.487 |
| electrons | 600 | 0.155 | 0.783 | 1.82 | 0.363 | 0.561 |
| electrons | 900 | 0.199 | 0.944 | 1.55 | 0.446 | 0.647 |

A semilocal gap is too narrow, and that can make light carriers too light. As a check, the levels 0.04 Å⁻¹ to either side of each edge were calculated in r²SCAN and in the hybrid HSE06, both without spin–orbit coupling, though on different meshes, of 7×7×3 and 5×5×2. Bands that meet at an edge are averaged. Between the two edges' k-points the gap is 0.95 eV in r²SCAN and 1.14 eV in HSE06. The two functionals together took 15113 s on 16 CPUs (AMD EPYC).

VASP printed this for the hybrid's density:

```
       N       E                     dE             d eps       ncg     rms          rms(c)
DAV:   1    -0.499908024664E+02   -0.49991E+02   -0.42426E+00  4176   0.205E+01    0.197E+01
DAV:   2    -0.500190311567E+02   -0.28229E-01   -0.16142E-01  4624   0.267E+00    0.176E+01
DAV:   3    -0.500095422639E+02    0.94889E-02   -0.18544E-02  4400   0.145E+00    0.140E+01
DAV:   4    -0.500050288974E+02    0.45134E-02   -0.40609E-03  4072   0.796E-01    0.106E+01
DAV:   5    -0.500030534968E+02    0.19754E-02   -0.13318E-03  4016   0.484E-01    0.802E+00
DAV:   6    -0.500020592140E+02    0.99428E-03   -0.37712E-04  4296   0.293E-01    0.602E+00
DAV:   7    -0.500015191025E+02    0.54011E-03   -0.91483E-05  2728   0.176E-01    0.452E+00
DAV:   8    -0.500012261240E+02    0.29298E-03   -0.11459E-04  2440   0.149E-01    0.337E+00
DAV:   9    -0.500010694306E+02    0.15669E-03   -0.37605E-05  1920   0.115E-01    0.252E+00
DAV:  10    -0.500009818273E+02    0.87603E-04   -0.28339E-05  1776   0.112E-01    0.189E+00
DAV:  11    -0.500009337047E+02    0.48123E-04   -0.25130E-05  1888   0.136E-01    0.141E+00
DAV:  12    -0.500009085402E+02    0.25165E-04   -0.30043E-05  1784   0.126E-01    0.106E+00
DAV:  13    -0.500008959399E+02    0.12600E-04   -0.24735E-05  1776   0.135E-01    0.789E-01
DAV:  14    -0.500008904382E+02    0.55017E-05   -0.23676E-05  1744   0.117E-01    0.589E-01
DAV:  15    -0.500008886287E+02    0.18095E-05   -0.20621E-05  1728   0.120E-01    0.439E-01
DAV:  16    -0.500008886702E+02   -0.41540E-07   -0.18356E-05  1704   0.103E-01
   1 F= -.50000889E+02 E0= -.50000889E+02  d E =-.376477E-29
```

The levels in eV are:

| Carriers | Functional | At the edge | +axis 1 | +axis 2 | +axis 3 | −axis 1 | −axis 2 | −axis 3 |
| --- | --- | --- | --- | --- | --- | --- | --- | --- |
| holes | r²SCAN | 3.14180 | 3.13190 | 3.14160 | 3.13290 | 3.12980 | 3.13740 | 3.14030 |
| holes | HSE06 | 2.99190 | 2.98150 | 2.99170 | 2.98310 | 2.97870 | 2.98720 | 2.99020 |
| electrons | r²SCAN | 4.08930 | 4.13400 | 4.10050 | 4.09580 | 4.13400 | 4.10050 | 4.09580 |
| electrons | HSE06 | 4.12890 | 4.17620 | 4.14070 | 4.13570 | 4.17620 | 4.14070 | 4.13570 |

A rise is the mean of the two sides' distances from the edge, and a mass is 3.81 eV Å² × (0.04 Å⁻¹)² over it.

| Carriers | Along | Rise in r²SCAN (meV) | Rise in HSE06 (meV) | Mass in r²SCAN | Mass in HSE06 |
| --- | --- | --- | --- | --- | --- |
| holes | [1 2 1] | 10.95 | 11.80 | 0.56 | 0.52 |
| holes | [−1 −2 2] | 2.30 | 2.45 | 2.7 | 2.5 |
| holes | [−1 0 0] | 5.20 | 5.25 | 1.2 | 1.2 |
| electrons | [−1 0 0] | 44.70 | 47.30 | 0.14 | 0.13 |
| electrons | [−1 −2 1] | 11.20 | 11.80 | 0.54 | 0.52 |
| electrons | (−0.43, 0.00, −0.90) | 6.50 | 6.80 | 0.94 | 0.90 |

At the edges HSE06 makes the holes 0.95 times as heavy and the electrons 0.95 times as heavy as r²SCAN does. The mobilities rest on r²SCAN's masses, and where polar phonons rule they go about as the mass to the power −3/2.

### The undoped crystal

A band holds carriers as N = 2(m kT/2πħ²)^(3/2) levels at its edge would, with m the density-of-states mass above. Heat then excites nᵢ = √(N_c N_v) exp(−E_g/2kT) of each kind. The gap is 0.912 + 0.498 = 1.410 eV, with the correction from the dielectric-dependent hybrid of r²SCAN, and is kept at its value for atoms at rest. Hybrids differ in how much exact exchange they mix in, and so in the gap. In the check of the masses above, HSE06 widens it by 1.137 − 0.947 = 0.190 eV. That would multiply nᵢ at 300 K by exp((0.498 − 0.190) eV/2kT), which is about 390, and shows how uncertain nᵢ is.

| T (K) | N_c (per cm³) | N_v (per cm³) | E_g/2kT | nᵢ (per cm³) | Fermi level above the valence top (eV) |
| --- | --- | --- | --- | --- | --- |
| 300 | 8.54×10¹⁸ | 6.84×10¹⁹ | 27.26 | 3.50×10⁷ | 0.732 |
| 600 | 2.98×10¹⁹ | 1.68×10²⁰ | 13.63 | 8.51×10¹³ | 0.749 |
| 900 | 6.78×10¹⁹ | 2.86×10²⁰ | 9.09 | 1.57×10¹⁶ | 0.761 |

### The Hall effect

With one kind of carrier alone, a Hall measurement gives n/r in place of the carriers' density n. With one time between collisions, the factor r is 1 for a single parabolic band, and departs from it where bands are warped or where light and heavy carriers conduct together. The sums were taken on a mesh of 125×75×49. For each carrier, S is the sum of v²(−∂f/∂E) along an axis, in 1/mₑ, and A is that of the slopes times the band's curvature in the plane of two axes, in 1/mₑ². For a field along axis 3, r₃ = A₁₂/(S₁S₂), and likewise for the others. None is given where the carriers would have to move along an axis with a mass over 3, since they would hop. A time that changes with energy would raise r. The fit and these sums took 8 s on 16 CPUs (AMD EPYC).

For holes, axes 1, 2 and 3 lie along [1 2 1], [1 2 −2] and [1 0 0].

| T (K) | Per cm³ | S₁ | S₂ | S₃ | A₂₃ | A₁₃ | A₁₂ | r₁ | r₂ | r₃ |
| --- | --- | --- | --- | --- | --- | --- | --- | --- | --- | --- |
| 300 | 10¹⁷ | 2.000 | 0.7127 | 0.6569 | 0.5263 | 1.098 | 1.314 | 1.12 | 0.84 | 0.92 |
| 300 | 10¹⁹ | 2.001 | 0.7193 | 0.6480 | 0.5267 | 1.076 | 1.326 | 1.13 | 0.83 | 0.92 |
| 300 | 10²⁰ | 1.990 | 0.7728 | 0.5850 | 0.5289 | 0.9214 | 1.410 | 1.17 | 0.79 | 0.92 |
| 600 | 10¹⁷ | 1.839 | 0.8140 | 0.5732 | 0.5366 | 0.8400 | 1.374 | 1.15 | 0.80 | 0.92 |
| 600 | 10¹⁹ | 1.835 | 0.8164 | 0.5713 | 0.5369 | 0.8339 | 1.376 | 1.15 | 0.80 | 0.92 |
| 600 | 10²⁰ | 1.795 | 0.8360 | 0.5571 | 0.5391 | 0.7859 | 1.381 | 1.16 | 0.79 | 0.93 |
| 900 | 10¹⁷ | 1.595 | 0.8063 | 0.5631 | 0.5184 | 0.7104 | 1.228 | 1.14 | 0.79 | 0.96 |
| 900 | 10¹⁹ | 1.591 | 0.8066 | 0.5626 | 0.5181 | 0.7073 | 1.226 | 1.14 | 0.79 | 0.96 |
| 900 | 10²⁰ | 1.545 | 0.8083 | 0.5594 | 0.5157 | 0.6807 | 1.203 | 1.14 | 0.79 | 0.97 |

For electrons, axes 1, 2 and 3 lie along [1 0 0], [−1 −2 1] and (0.43, 0.00, 0.90).

| T (K) | Per cm³ | S₁ | S₂ | S₃ | A₂₃ | A₁₃ | A₁₂ | r₁ | r₂ | r₃ |
| --- | --- | --- | --- | --- | --- | --- | --- | --- | --- | --- |
| 300 | 10¹⁷ | 7.656 | 1.518 | 0.5946 | 0.9128 | 4.375 | 11.58 | 1.01 | 0.96 | 1.00 |
| 300 | 10¹⁹ | 7.524 | 1.464 | 0.5452 | 0.8025 | 3.912 | 10.97 | 1.01 | 0.95 | 1.00 |
| 300 | 10²⁰ | 6.293 | 1.190 | 0.5138 | 0.4889 | 3.066 | 7.376 | 0.85 | 0.95 | 0.99 |
| 600 | 10¹⁷ | 6.433 | 1.263 | 0.5630 | 0.6031 | 3.183 | 8.272 | 0.86 | 0.88 | 1.02 |
| 600 | 10¹⁹ | 6.318 | 1.240 | 0.5612 | 0.5759 | 3.079 | 7.967 | 0.84 | 0.87 | 1.02 |
| 600 | 10²⁰ | 5.378 | 1.086 | 0.5970 | 0.4375 | 2.493 | 5.859 | 0.69 | 0.78 | 1.00 |
| 900 | 10¹⁷ | 5.019 | 1.056 | 0.6474 | 0.4728 | 2.311 | 5.622 | 0.69 | 0.71 | 1.06 |
| 900 | 10¹⁹ | 4.942 | 1.044 | 0.6512 | 0.4639 | 2.261 | 5.466 | 0.68 | 0.70 | 1.06 |
| 900 | 10²⁰ | 4.333 | 0.9563 | 0.6908 | 0.4116 | 1.897 | 4.333 | 0.62 | 0.63 | 1.05 |

### Limits

A mass's error bar is its largest change when a tenth of the k-points is left out of the fit. That covers the sampling alone, and not the functional or the model. No Boltzmann mobility is given. It would need the static permittivity and the elastic constants of this cell from DFT. Whether the crystal can be doped is a question for its defects.

## Thermoelectric transport in CsAlSnAs2 (S306)

The bands are VASP's, in r²SCAN, with a Hubbard U where the polymorph has one.

The values are those of state S306, which stands for the polymorph. The bands, and any rates of scattering, are those of the calculation of the carriers.

### From the bands alone

The Seebeck coefficient S is the mean entropy that a carrier takes with it, over its charge. It depends on how the time between collisions changes with energy, and not on its size, so with few carriers, all of one kind, the bands nearly settle it. Rigid bands are filled to each doping. Two simple models show how much it hangs on the scattering: one time for all carriers, and a rate in proportion to the density of states, as sound waves give. σ/τ is the conductivity for each second of that one time. A mean S is tr(σS)/tr σ, in which each direction counts by its conductivity, so off-diagonal terms can put it outside the three entries shown. The second model's rate can turn the sign of S, which is that model's doing and no prediction. Where heat excites about as many carriers as the doping gives, electrons and holes cancel in S, which then hangs on the gap and on the ratio of their times.

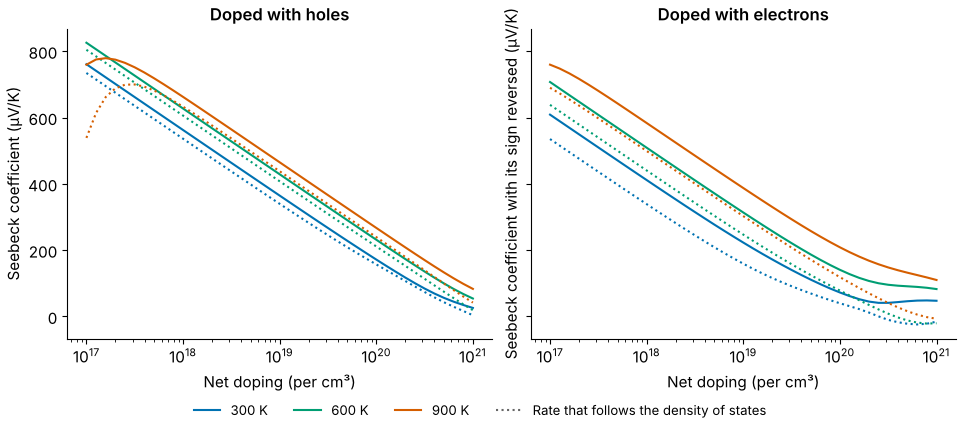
The Seebeck coefficient of CsAlSnAs2 (S306) from its bands alone, for grains side by side. Solid lines give every carrier the same time between collisions, and dotted ones a rate of scattering in proportion to the density of states.

With holes, BoltzTraP2's sums give the following, with S in μV/K:

| T (K) | Net doping per cm³ | Fermi level into the band (eV) | S xx | S yy | S zz | Mean S | Mean S in the second model | σ/τ (S/(m s)) |
| --- | --- | --- | --- | --- | --- | --- | --- | --- |
| 300 | 10¹⁷ | −0.169 | +756 | +739 | +788 | +761 | +734 | 3.17×10¹⁵ |
| 300 | 3×10¹⁷ | −0.140 | +662 | +644 | +693 | +666 | +640 | 9.50×10¹⁵ |
| 300 | 10¹⁸ | −0.109 | +558 | +541 | +589 | +562 | +536 | 3.17×10¹⁶ |
| 300 | 3×10¹⁸ | −0.080 | +463 | +446 | +495 | +468 | +442 | 9.49×10¹⁶ |
| 300 | 10¹⁹ | −0.048 | +360 | +344 | +391 | +365 | +340 | 3.16×10¹⁷ |
| 300 | 3×10¹⁹ | −0.017 | +267 | +252 | +296 | +271 | +249 | 9.48×10¹⁷ |
| 300 | 10²⁰ | +0.025 | +167 | +158 | +192 | +172 | +157 | 3.14×10¹⁸ |
| 300 | 3×10²⁰ | +0.086 | +84 | +89 | +98 | +88 | +78 | 9.28×10¹⁸ |
| 300 | 10²¹ | +0.236 | +28 | +43 | +18 | +26 | +4 | 2.59×10¹⁹ |
| 600 | 10¹⁷ | −0.384 | +823 | +828 | +838 | +826 | +804 | 3.03×10¹⁵ |
| 600 | 3×10¹⁷ | −0.327 | +728 | +733 | +743 | +731 | +710 | 9.09×10¹⁵ |
| 600 | 10¹⁸ | −0.265 | +624 | +629 | +640 | +627 | +606 | 3.03×10¹⁶ |
| 600 | 3×10¹⁸ | −0.208 | +530 | +535 | +545 | +533 | +511 | 9.09×10¹⁶ |
| 600 | 10¹⁹ | −0.145 | +426 | +432 | +441 | +429 | +408 | 3.03×10¹⁷ |
| 600 | 3×10¹⁹ | −0.085 | +332 | +338 | +346 | +334 | +314 | 9.06×10¹⁷ |
| 600 | 10²⁰ | −0.014 | +229 | +239 | +241 | +232 | +211 | 2.99×10¹⁸ |
| 600 | 3×10²⁰ | +0.069 | +138 | +157 | +143 | +140 | +118 | 8.71×10¹⁸ |
| 600 | 10²¹ | +0.224 | +54 | +96 | +36 | +54 | +19 | 2.39×10¹⁹ |
| 900 | 10¹⁷ | −0.615 | +812 | +542 | +826 | +759 | +539 | 3.01×10¹⁵ |
| 900 | 3×10¹⁷ | −0.532 | +758 | +748 | +763 | +755 | +700 | 8.43×10¹⁵ |
| 900 | 10¹⁸ | −0.438 | +660 | +687 | +663 | +662 | +633 | 2.79×10¹⁶ |
| 900 | 3×10¹⁸ | −0.353 | +565 | +596 | +569 | +569 | +541 | 8.35×10¹⁶ |
| 900 | 10¹⁹ | −0.259 | +462 | +493 | +465 | +465 | +438 | 2.78×10¹⁷ |
| 900 | 3×10¹⁹ | −0.171 | +367 | +400 | +370 | +371 | +343 | 8.31×10¹⁷ |
| 900 | 10²⁰ | −0.070 | +264 | +299 | +265 | +267 | +239 | 2.74×10¹⁸ |
| 900 | 3×10²⁰ | +0.037 | +171 | +214 | +167 | +174 | +144 | 7.88×10¹⁸ |
| 900 | 10²¹ | +0.206 | +74 | +141 | +59 | +83 | +42 | 2.17×10¹⁹ |

With four different tenths of the k-points left out of the fit, the mean S at 300 K and 10¹⁹ holes per cm³ is +362.4, +366.3, +363.5 and +366.5.

With electrons, BoltzTraP2's sums give the following, with S in μV/K:

| T (K) | Net doping per cm³ | Fermi level into the band (eV) | S xx | S yy | S zz | Mean S | Mean S in the second model | σ/τ (S/(m s)) |
| --- | --- | --- | --- | --- | --- | --- | --- | --- |
| 300 | 10¹⁷ | −0.115 | −621 | −611 | −579 | −609 | −535 | 9.18×10¹⁵ |
| 300 | 3×10¹⁷ | −0.086 | −527 | −516 | −485 | −514 | −441 | 2.75×10¹⁶ |
| 300 | 10¹⁸ | −0.055 | −424 | −413 | −382 | −411 | −339 | 9.15×10¹⁶ |
| 300 | 3×10¹⁸ | −0.024 | −332 | −321 | −292 | −319 | −249 | 2.73×10¹⁷ |
| 300 | 10¹⁹ | +0.013 | −235 | −224 | −201 | −223 | −159 | 8.95×10¹⁷ |
| 300 | 3×10¹⁹ | +0.056 | −156 | −143 | −137 | −144 | −94 | 2.57×10¹⁸ |
| 300 | 10²⁰ | +0.130 | −82 | −70 | −85 | −72 | −40 | 7.51×10¹⁸ |
| 300 | 3×10²⁰ | +0.247 | −38 | −30 | −121 | −41 | +8 | 1.66×10¹⁹ |
| 300 | 10²¹ | +0.392 | −43 | −43 | −58 | −47 | +16 | 4.04×10¹⁹ |
| 600 | 10¹⁷ | −0.294 | −719 | −702 | −749 | −707 | −638 | 7.76×10¹⁵ |
| 600 | 3×10¹⁷ | −0.238 | −624 | −608 | −654 | −613 | −544 | 2.33×10¹⁶ |
| 600 | 10¹⁸ | −0.175 | −521 | −504 | −551 | −509 | −440 | 7.75×10¹⁶ |
| 600 | 3×10¹⁸ | −0.117 | −427 | −410 | −459 | −415 | −347 | 2.32×10¹⁷ |
| 600 | 10¹⁹ | −0.052 | −325 | −308 | −361 | −314 | −247 | 7.63×10¹⁷ |
| 600 | 3×10¹⁹ | +0.015 | −235 | −219 | −284 | −225 | −161 | 2.21×10¹⁸ |
| 600 | 10²⁰ | +0.105 | −146 | −131 | −226 | −141 | −78 | 6.63×10¹⁸ |
| 600 | 3×10²⁰ | +0.221 | −91 | −79 | −191 | −96 | −11 | 1.58×10¹⁹ |
| 600 | 10²¹ | +0.370 | −74 | −72 | −111 | −83 | +20 | 3.85×10¹⁹ |
| 900 | 10¹⁷ | −0.504 | −723 | −761 | −793 | −760 | −690 | 6.54×10¹⁵ |
| 900 | 3×10¹⁷ | −0.420 | −683 | −673 | −775 | −685 | −602 | 1.90×10¹⁶ |
| 900 | 10¹⁸ | −0.327 | −586 | −570 | −681 | −584 | −499 | 6.31×10¹⁶ |
| 900 | 3×10¹⁸ | −0.241 | −492 | −476 | −588 | −490 | −405 | 1.89×10¹⁷ |
| 900 | 10¹⁹ | −0.146 | −390 | −374 | −487 | −387 | −303 | 6.23×10¹⁷ |
| 900 | 3×10¹⁹ | −0.055 | −298 | −283 | −399 | −297 | −212 | 1.82×10¹⁸ |
| 900 | 10²⁰ | +0.056 | −206 | −192 | −312 | −209 | −119 | 5.62×10¹⁸ |
| 900 | 3×10²⁰ | +0.178 | −141 | −131 | −237 | −150 | −44 | 1.42×10¹⁹ |
| 900 | 10²¹ | +0.339 | −96 | −98 | −147 | −110 | +7 | 3.58×10¹⁹ |

With four different tenths of the k-points left out of the fit, the mean S at 300 K and 10¹⁹ electrons per cm³ is −222.1, −222.9, −223.3 and −223.0.

### Limits

The error bar on a Seebeck coefficient from the bands alone is its largest change when a tenth of the k-points is left out of the fit. That covers the sampling alone, and not the functional or the model. At the edges HSE06 makes the holes 0.95 times as heavy and the electrons 0.95 times as heavy as r²SCAN does. The mobilities rest on r²SCAN's masses, and where polar phonons rule they go about as the mass to the power −3/2. No power factor is given. It would need the static permittivity and the elastic constants of this cell from DFT. The bands are taken as rigid, and as they are at 0 K. Whether the crystal can be doped so far, or survives these temperatures, isn't decided here.
